# Simulated properties of BaSrHgPbO4, polymorph S21

The nominal charges in BaSrHgPbO4 are Ba +2, Sr +2, Hg +2, Pb +2 and O -2. A structure search gave the polymorphs and their orderings their names. “The learned potential” is the interatomic potential of that search. Our DFT code, like VASP, is a plane-wave DFT code. These logs supplement a report on the compound, whose other calculations supply the inputs that aren't derived here.

S21, an ordered state, as relaxed in r²SCAN+rVV10 with no U, in fractional coordinates:
P1; a 7.710, b 7.748, c 11.168, α 80.2, β 82.7, γ 75.2
Ba 0.841 0.684 0.401
Ba 0.662 0.815 0.104
Ba 0.329 0.693 0.905
Ba 0.341 0.188 0.896
Sr 0.169 0.813 0.584
Sr 0.162 0.312 0.591
Sr 0.828 0.188 0.415
Sr 0.674 0.310 0.091
Hg 0.578 0.445 0.643
Hg 0.917 0.062 0.844
Hg 0.079 0.959 0.152
Hg 0.420 0.541 0.355
Pb 0.590 0.935 0.640
Pb 0.913 0.561 0.865
Pb 0.093 0.429 0.143
Pb 0.410 0.065 0.363
O 0.999 0.309 0.999
O 0.174 0.591 0.441
O 0.497 0.188 0.509
O 0.325 0.909 0.067
O 0.652 0.601 0.956
O 0.829 0.012 0.236
O 0.852 0.896 0.549
O 0.670 0.487 0.271
O 0.495 0.812 0.498
O 0.678 0.099 0.938
O 0.000 0.683 0.011
O 0.832 0.399 0.567
O 0.146 0.109 0.450
O 0.323 0.491 0.719
O 0.357 0.388 0.053
O 0.162 0.022 0.752
Ba has 6 O at 2.52–2.91 Å; Sr has 6 O at 2.43–2.75 Å; Hg has 2 O at 1.98–2.01 Å; Pb has 3 O at 2.11–2.27 Å.
By those neighbours, the Ba polyhedra share corners and edges with one another and form sheets; the Sr polyhedra share corners and edges with one another and form sheets; no two Hg share an anion; the Pb polyhedra share edges with one another and form isolated groups. All the bonds between cations and anions together form a three-dimensional network.

S4, an ordered state of polymorph S21, as relaxed in r²SCAN+rVV10 with no U, in fractional coordinates:
P1; a 7.760, b 12.731, c 14.329, α 68.9, β 74.3, γ 89.6
Ba 0.445 0.696 0.872
Ba 0.059 0.139 0.630
Ba 0.944 0.195 0.870
Ba 0.554 0.638 0.634
Ba 0.445 0.693 0.369
Ba 0.057 0.137 0.131
Ba 0.942 0.705 0.367
Ba 0.945 0.194 0.370
Sr 0.443 0.209 0.871
Sr 0.059 0.624 0.633
Sr 0.940 0.711 0.872
Sr 0.560 0.123 0.631
Sr 0.444 0.209 0.371
Sr 0.060 0.622 0.127
Sr 0.558 0.123 0.130
Sr 0.563 0.630 0.127
Hg 0.181 0.451 0.864
Hg 0.321 0.381 0.639
Hg 0.679 0.949 0.868
Hg 0.820 0.882 0.639
Hg 0.198 0.451 0.356
Hg 0.323 0.382 0.137
Hg 0.678 0.953 0.364
Hg 0.809 0.879 0.131
Pb 0.697 0.440 0.868
Pb 0.802 0.392 0.639
Pb 0.199 0.941 0.866
Pb 0.301 0.893 0.637
Pb 0.703 0.440 0.365
Pb 0.799 0.392 0.135
Pb 0.206 0.941 0.367
Pb 0.302 0.892 0.136
O 0.845 0.568 0.555
O 0.559 0.415 0.755
O 0.651 0.783 0.951
O 0.940 0.416 0.750
O 0.708 0.116 0.783
O 0.846 0.048 0.558
O 0.793 0.715 0.722
O 0.654 0.264 0.954
O 0.348 0.069 0.548
O 0.060 0.918 0.754
O 0.157 0.285 0.943
O 0.441 0.917 0.748
O 0.207 0.619 0.783
O 0.345 0.547 0.560
O 0.294 0.214 0.720
O 0.153 0.764 0.953
O 0.844 0.568 0.047
O 0.561 0.421 0.253
O 0.646 0.788 0.446
O 0.942 0.416 0.246
O 0.708 0.120 0.280
O 0.844 0.046 0.058
O 0.771 0.711 0.208
O 0.655 0.264 0.452
O 0.349 0.068 0.047
O 0.065 0.922 0.254
O 0.158 0.286 0.441
O 0.443 0.915 0.247
O 0.240 0.617 0.269
O 0.352 0.548 0.059
O 0.294 0.215 0.219
O 0.159 0.764 0.455
Ba has 6 O at 2.53–2.93 Å; Sr has 6 O at 2.41–2.74 Å; Hg has 2 O at 1.99–2.01 Å; Pb has 3 O at 2.11–2.28 Å.
By those neighbours, the Ba polyhedra share corners and edges with one another and form sheets; the Sr polyhedra share corners and edges with one another and form sheets; no two Hg share an anion; the Pb polyhedra share edges with one another and form isolated groups. All the bonds between cations and anions together form a three-dimensional network.

A calculation below may use another cell or other axes, or relax the structure again.

## Charges and bonding of BaSrHgPbO4 in polymorph S21

It is one ordered structure, in space group P1.

Bader's analysis divides space at the surfaces across which the electron density has no gradient, so that each nucleus has a basin. The basins were found in the density of all electrons, rebuilt from the projector-augmented waves, with the weights of Yu and Trinkle in critic2. The smooth valence density was then added up in them, since a grid can't resolve the cusps at the nuclei.

The cell has 32 atoms, and these vectors in Å, which fix the axes x, y and z and all fractional coordinates: a₁ = (7.7096, -0.0054, -0.0092); a₂ = (1.9904, 7.4882, 0.0020); a₃ = (1.4299, 1.5742, 10.9638). The density is that of r²SCAN+rVV10 in VASP at 600 eV, on a 3×3×2 mesh of k-points, and is tabulated on a grid of 120×120×160 points.

```
       N       E                     dE             d eps       ncg     rms          rms(c)
DAV:   1    -0.760641035212E+03   -0.76064E+03   -0.15225E+01  5584   0.262E+01    0.188E+01
DAV:   2    -0.760026526766E+03    0.61451E+00   -0.25650E+00  5832   0.139E+01    0.113E+01
DAV:   3    -0.760048767569E+03   -0.22241E-01   -0.10019E+00  6968   0.524E+00    0.227E+00
DAV:   4    -0.760026592363E+03    0.22175E-01   -0.20439E-01  6664   0.356E+00    0.102E+00
DAV:   5    -0.760026875063E+03   -0.28270E-03   -0.21858E-02  6312   0.108E+00    0.248E-01
DAV:   6    -0.760027071329E+03   -0.19627E-03   -0.33921E-03  6936   0.338E-01    0.302E-01
DAV:   7    -0.760027068799E+03    0.25294E-05   -0.36183E-04  6640   0.139E-01    0.847E-02
DAV:   8    -0.760027065213E+03    0.35866E-05   -0.18935E-04  5704   0.831E-02    0.341E-02
DAV:   9    -0.760027066010E+03   -0.79702E-06   -0.20191E-05  3104   0.340E-02
   1 F= -.76002707E+03 E0= -.76002707E+03  d E =-.557262E-42
```

This is critic2's table, with the atoms in order of atomic number. Volumes are in bohr³, each of 0.14818 Å³. The last column has the valence electrons in each basin, and the columns cp, ncp and mult, which label the sites, aren't used. Nor are Pop and Lap, the sums of the whole density and its Laplacian, which the cusps spoil.

```
* Integrated atomic properties
# Integrable properties 1 to 4
# Id   cp   ncp   Name  Z   mult     Volume            Pop             Lap          electrons
  1    1    1      O    8   --   9.59450541E+01  9.35011467E+00  1.20078756E+00  7.27387680E+00
  2    2    2      O    8   --   1.10863816E+02  9.19933128E+00  8.30116766E-01  7.20375449E+00
  3    3    3      O    8   --   9.75094970E+01  9.23732129E+00  2.32306139E+00  7.28017137E+00
  4    4    4      O    8   --   1.09157065E+02  9.25227682E+00  2.58067536E-01  7.18592982E+00
  5    5    5      O    8   --   1.11663434E+02  9.39232507E+00 -4.60848564E-01  7.32450856E+00
  6    6    6      O    8   --   1.05974273E+02  9.17656928E+00  1.70280035E+00  7.21302784E+00
  7    7    7      O    8   --   1.13943765E+02  9.32597631E+00 -1.79975837E-01  7.33710720E+00
  8    8    8      O    8   --   1.07038110E+02  9.16199819E+00  6.75667000E-01  7.21046646E+00
  9    9    9      O    8   --   9.81178081E+01  9.23991991E+00  5.82011072E-01  7.27806207E+00
  10   10   10     O    8   --   1.10259848E+02  9.20730772E+00 -6.13292059E-01  7.18903200E+00
  11   11   11     O    8   --   9.77585802E+01  9.34620421E+00  1.17773226E-01  7.27435720E+00
  12   12   12     O    8   --   1.13017774E+02  9.18834533E+00 -2.11523957E+00  7.20141842E+00
  13   13   13     O    8   --   1.14560556E+02  9.35534803E+00  4.38711081E-02  7.34321810E+00
  14   14   14     O    8   --   1.06703349E+02  9.26294563E+00 -8.11969086E-02  7.21054967E+00
  15   15   15     O    8   --   1.13132439E+02  9.28544980E+00  6.84705471E-01  7.32477231E+00
  16   16   16     O    8   --   1.07191134E+02  9.16786185E+00  2.34144974E-01  7.21250208E+00
  17   17   17     Sr   38  --   1.19593334E+02  3.48333917E+01 -2.69167909E-01  8.40322570E+00
  18   18   18     Sr   38  --   1.19161664E+02  3.47840017E+01  4.81491672E-02  8.40309261E+00
  19   19   19     Sr   38  --   1.17450499E+02  3.48142995E+01  1.63319034E+00  8.40767957E+00
  20   20   20     Sr   38  --   1.17523637E+02  3.50270826E+01 -2.14582092E-02  8.40567350E+00
  21   21   21     Ba   56  --   1.63737750E+02  7.58809331E+01  5.59009678E-01  8.46360499E+00
  22   22   22     Ba   56  --   1.63816163E+02  5.23765783E+01 -2.22365669E-01  8.45873674E+00
  23   23   23     Ba   56  --   1.63989143E+02  5.30325805E+01 -1.87948091E-01  8.46707154E+00
  24   24   24     Ba   56  --   1.63297910E+02  5.21429309E+01 -1.57211312E-01  8.46394802E+00
  25   25   25     Hg   80  --   1.70468030E+02  7.44140681E+01 -2.63157564E-01  1.92242485E+01
  26   26   26     Hg   80  --   1.74706114E+02  7.90219719E+01  9.94803352E-02  1.92220978E+01
  27   27   27     Hg   80  --   1.72870698E+02  7.53305272E+01 -1.51930285E+00  1.92196938E+01
  28   28   28     Hg   80  --   1.71833098E+02  7.80178522E+01 -7.12723635E-01  1.92212289E+01
  29   29   29     Pb   82  --   1.83740797E+02  7.79765254E+01  1.79575485E+00  1.48956081E+01
  30   30   30     Pb   82  --   1.90354606E+02  7.45647570E+01 -9.22433585E-01  1.48959130E+01
  31   31   31     Pb   82  --   1.83894200E+02  7.74097277E+01  3.71764409E-01  1.48930277E+01
  32   32   32     Pb   82  --   1.83187945E+02  8.90280381E+01 -5.43403348E+00  1.48923931E+01
------------------------------------------------------------------------------------------------
  Sum                            4.27246209E+03  1.14680456E+03 -2.39692710E-11  3.19999998E+02
```

critic2 took 9.1 s, reading the grids included, with 16 threads (AMD EPYC).

The basins hold 320.000 of the cell's 320 valence electrons, and fill 633.11 of its 633.11 Å³. An atom's charge is the valence count that the calculation gives it, less the electrons N in its basin. Its radius is that of a sphere of the basin's volume.

| Site | Atoms | Fractional position | Valence | N | Charge (e) | Volume (Å³) | Radius (Å) |
| --- | --- | --- | --- | --- | --- | --- | --- |
| Ba1 | 1 | 0.841 0.684 0.401 | 10 | 8.464 | +1.536 | 24.26 | 1.80 |
| Ba2 | 1 | 0.662 0.815 0.104 | 10 | 8.459 | +1.541 | 24.28 | 1.80 |
| Ba3 | 1 | 0.329 0.693 0.905 | 10 | 8.467 | +1.533 | 24.30 | 1.80 |
| Ba4 | 1 | 0.341 0.188 0.896 | 10 | 8.464 | +1.536 | 24.20 | 1.79 |
| Sr1 | 1 | 0.169 0.813 0.584 | 10 | 8.403 | +1.597 | 17.72 | 1.62 |
| Sr2 | 1 | 0.162 0.312 0.591 | 10 | 8.403 | +1.597 | 17.66 | 1.62 |
| Sr3 | 1 | 0.828 0.188 0.415 | 10 | 8.408 | +1.592 | 17.40 | 1.61 |
| Sr4 | 1 | 0.674 0.310 0.091 | 10 | 8.406 | +1.594 | 17.42 | 1.61 |
| Hg1 | 1 | 0.578 0.445 0.643 | 20 | 19.224 | +0.776 | 25.26 | 1.82 |
| Hg2 | 1 | 0.917 0.062 0.844 | 20 | 19.222 | +0.778 | 25.89 | 1.84 |
| Hg3 | 1 | 0.079 0.959 0.152 | 20 | 19.220 | +0.780 | 25.62 | 1.83 |
| Hg4 | 1 | 0.420 0.541 0.355 | 20 | 19.221 | +0.779 | 25.46 | 1.83 |
| Pb1 | 1 | 0.590 0.935 0.640 | 16 | 14.896 | +1.104 | 27.23 | 1.87 |
| Pb2 | 1 | 0.913 0.561 0.865 | 16 | 14.896 | +1.104 | 28.21 | 1.89 |
| Pb3 | 1 | 0.093 0.429 0.143 | 16 | 14.893 | +1.107 | 27.25 | 1.87 |
| Pb4 | 1 | 0.410 0.065 0.363 | 16 | 14.892 | +1.108 | 27.15 | 1.86 |
| O1 | 1 | 0.999 0.309 0.999 | 6 | 7.274 | -1.274 | 14.22 | 1.50 |
| O2 | 1 | 0.174 0.591 0.441 | 6 | 7.204 | -1.204 | 16.43 | 1.58 |
| O3 | 1 | 0.497 0.188 0.509 | 6 | 7.280 | -1.280 | 14.45 | 1.51 |
| O4 | 1 | 0.325 0.909 0.067 | 6 | 7.186 | -1.186 | 16.18 | 1.57 |
| O5 | 1 | 0.652 0.601 0.956 | 6 | 7.324 | -1.324 | 16.55 | 1.58 |
| O6 | 1 | 0.829 0.012 0.236 | 6 | 7.213 | -1.213 | 15.70 | 1.55 |
| O7 | 1 | 0.852 0.896 0.549 | 6 | 7.337 | -1.337 | 16.88 | 1.59 |
| O8 | 1 | 0.670 0.487 0.271 | 6 | 7.210 | -1.210 | 15.86 | 1.56 |
| O9 | 1 | 0.495 0.812 0.498 | 6 | 7.278 | -1.278 | 14.54 | 1.51 |
| O10 | 1 | 0.678 0.099 0.938 | 6 | 7.189 | -1.189 | 16.34 | 1.57 |
| O11 | 1 | 0.000 0.683 0.011 | 6 | 7.274 | -1.274 | 14.49 | 1.51 |
| O12 | 1 | 0.832 0.399 0.567 | 6 | 7.201 | -1.201 | 16.75 | 1.59 |
| O13 | 1 | 0.146 0.109 0.450 | 6 | 7.343 | -1.343 | 16.98 | 1.59 |
| O14 | 1 | 0.323 0.491 0.719 | 6 | 7.210 | -1.210 | 15.81 | 1.56 |
| O15 | 1 | 0.357 0.388 0.053 | 6 | 7.325 | -1.325 | 16.76 | 1.59 |
| O16 | 1 | 0.162 0.022 0.752 | 6 | 7.213 | -1.213 | 15.88 | 1.56 |

For an error bar the charges were found again in r²SCAN with lighter settings: 500 eV, a 2×2×1 mesh, a grid of 96×96×144 points and no rVV10.

```
* Integrated atomic properties
# Integrable properties 1 to 4
# Id   cp   ncp   Name  Z   mult     Volume            Pop             Lap          electrons
  1    1    1      O    8   --   9.56277362E+01  9.27922623E+00  1.75845591E+00  7.27355677E+00
  2    2    2      O    8   --   1.10497608E+02  9.13651681E+00 -5.99772175E-01  7.20331970E+00
  3    3    3      O    8   --   9.71472572E+01  9.30931485E+00  8.87017064E-01  7.27966359E+00
  4    4    4      O    8   --   1.08892366E+02  9.16243294E+00 -5.97128926E-01  7.18575979E+00
  5    5    5      O    8   --   1.11214543E+02  9.24432332E+00  5.49816302E-01  7.32353924E+00
  6    6    6      O    8   --   1.06040164E+02  9.21805396E+00 -9.66380110E-02  7.21359242E+00
  7    7    7      O    8   --   1.13628224E+02  9.56361152E+00  7.52125807E-01  7.33682997E+00
  8    8    8      O    8   --   1.07125765E+02  9.24469421E+00 -5.36912138E-01  7.21109871E+00
  9    9    9      O    8   --   9.77265878E+01  9.24275899E+00 -9.10779711E-02  7.27781001E+00
  10   10   10     O    8   --   1.10032981E+02  9.17763846E+00  3.61444727E-01  7.18895887E+00
  11   11   11     O    8   --   9.73897118E+01  9.22276990E+00 -4.22054382E-01  7.27413495E+00
  12   12   12     O    8   --   1.12824195E+02  9.17181938E+00 -2.72460100E-01  7.20150706E+00
  13   13   13     O    8   --   1.14277454E+02  9.32040233E+00  7.13772417E-01  7.34263312E+00
  14   14   14     O    8   --   1.06857907E+02  9.21153311E+00  8.32988106E-01  7.21168846E+00
  15   15   15     O    8   --   1.12760184E+02  9.28653034E+00  1.45735587E+00  7.32430792E+00
  16   16   16     O    8   --   1.07332141E+02  9.16602748E+00  1.25451396E-01  7.21326605E+00
  17   17   17     Sr   38  --   1.19657159E+02  3.67788516E+01 -6.63245648E-01  8.40259579E+00
  18   18   18     Sr   38  --   1.19266080E+02  3.50663001E+01  2.24678805E-01  8.40252851E+00
  19   19   19     Sr   38  --   1.17501855E+02  3.48856244E+01 -4.20901463E-02  8.40723363E+00
  20   20   20     Sr   38  --   1.17595849E+02  3.49433353E+01  2.34443977E-01  8.40518740E+00
  21   21   21     Ba   56  --   1.63889011E+02  5.08952907E+01 -1.39656468E-01  8.46284733E+00
  22   22   22     Ba   56  --   1.63953092E+02  5.28472600E+01 -4.34303356E-01  8.45784189E+00
  23   23   23     Ba   56  --   1.64150124E+02  5.03258849E+01  1.31833507E+00  8.46669160E+00
  24   24   24     Ba   56  --   1.63499398E+02  5.57375988E+01 -3.58506304E+00  8.46340321E+00
  25   25   25     Hg   80  --   1.70582478E+02  7.20285745E+01  1.59865640E+00  1.92242758E+01
  26   26   26     Hg   80  --   1.74840071E+02  7.65233954E+01 -3.32299933E+00  1.92217565E+01
  27   27   27     Hg   80  --   1.73014456E+02  7.50117447E+01  4.45488429E-01  1.92196620E+01
  28   28   28     Hg   80  --   1.71967298E+02  8.05024243E+01  9.67999518E-01  1.92210169E+01
  29   29   29     Pb   82  --   1.84225796E+02  7.55380039E+01 -2.72453351E-01  1.48971139E+01
  30   30   30     Pb   82  --   1.90850222E+02  7.38839682E+01  3.26809972E+00  1.48975191E+01
  31   31   31     Pb   82  --   1.84432671E+02  7.68091151E+01 -1.98858265E+00  1.48947325E+01
  32   32   32     Pb   82  --   1.83661707E+02  7.44239434E+01 -2.43169182E+00  1.48939281E+01
------------------------------------------------------------------------------------------------
  Sum                            4.27246209E+03  1.10415897E+03 -9.88986670E-12  3.20000001E+02
```

critic2 took 4.6 s, reading the grids included, with 16 threads (AMD EPYC).

Then they were found with those settings in the hybrid HSE06.

```
       N       E                     dE             d eps       ncg     rms          rms(c)
DAV:   1    -0.230058710141E+03   -0.23006E+03   -0.13642E+01  2168   0.451E+01    0.760E+00
DAV:   2    -0.230052704916E+03    0.60052E-02   -0.10923E+00  2472   0.718E+00    0.103E+01
DAV:   3    -0.229957702529E+03    0.95002E-01   -0.17523E-01  2220   0.453E+00    0.988E+00
DAV:   4    -0.229922738935E+03    0.34964E-01   -0.69876E-02  2136   0.254E+00    0.820E+00
DAV:   5    -0.229909919699E+03    0.12819E-01   -0.19464E-02  1476   0.141E+00    0.630E+00
DAV:   6    -0.229905118322E+03    0.48014E-02   -0.86594E-03  1504   0.829E-01    0.495E+00
DAV:   7    -0.229903397972E+03    0.17204E-02   -0.39009E-03  1264   0.536E-01    0.381E+00
DAV:   8    -0.229902688796E+03    0.70918E-03   -0.15815E-03  1024   0.367E-01    0.291E+00
DAV:   9    -0.229902384704E+03    0.30409E-03   -0.87848E-04   896   0.289E-01    0.222E+00
DAV:  10    -0.229902259637E+03    0.12507E-03   -0.64675E-04   852   0.214E-01    0.168E+00
DAV:  11    -0.229902229789E+03    0.29848E-04   -0.54703E-04   824   0.182E-01    0.129E+00
DAV:  12    -0.229902236022E+03   -0.62333E-05   -0.39029E-04   808   0.167E-01    0.977E-01
DAV:  13    -0.229902251358E+03   -0.15336E-04   -0.29382E-04   804   0.146E-01    0.749E-01
DAV:  14    -0.229902272870E+03   -0.21512E-04   -0.23824E-04   796   0.122E-01
   1 F= -.22990227E+03 E0= -.22990227E+03  d E =-.484457-103
```

```
* Integrated atomic properties
# Integrable properties 1 to 4
# Id   cp   ncp   Name  Z   mult     Volume            Pop             Lap          electrons
  1    1    1      O    8   --   9.69609461E+01  9.30923647E+00  1.83832012E+00  7.30313515E+00
  2    2    2      O    8   --   1.11229169E+02  9.15786702E+00 -6.64652627E-01  7.22417508E+00
  3    3    3      O    8   --   9.84111108E+01  9.33805480E+00  1.00938156E+00  7.30784825E+00
  4    4    4      O    8   --   1.09868254E+02  9.18712498E+00 -6.85823823E-01  7.21014714E+00
  5    5    5      O    8   --   1.12235621E+02  9.26948060E+00  5.08559591E-01  7.34812941E+00
  6    6    6      O    8   --   1.06866736E+02  9.23993063E+00 -1.18347243E-01  7.23497475E+00
  7    7    7      O    8   --   1.14539582E+02  9.58690642E+00  6.91796557E-01  7.35946947E+00
  8    8    8      O    8   --   1.07948699E+02  9.26620628E+00 -6.64184803E-01  7.23213012E+00
  9    9    9      O    8   --   9.91090358E+01  9.27281523E+00  1.61580678E-01  7.30733993E+00
  10   10   10     O    8   --   1.10882397E+02  9.20064571E+00  3.51515640E-01  7.21170256E+00
  11   11   11     O    8   --   9.88599155E+01  9.25414938E+00 -4.97593879E-02  7.30508908E+00
  12   12   12     O    8   --   1.13637172E+02  9.19414526E+00 -2.65424985E-01  7.22339890E+00
  13   13   13     O    8   --   1.15122676E+02  9.34307475E+00  7.08991608E-01  7.36448937E+00
  14   14   14     O    8   --   1.07693044E+02  9.23387386E+00  8.50236021E-01  7.23352147E+00
  15   15   15     O    8   --   1.13793326E+02  9.31226645E+00  1.87822282E+00  7.34940850E+00
  16   16   16     O    8   --   1.08159379E+02  9.18765788E+00  9.69778943E-02  7.23445238E+00
  17   17   17     Sr   38  --   1.19353370E+02  3.67701515E+01 -6.50879108E-01  8.39383472E+00
  18   18   18     Sr   38  --   1.18968924E+02  3.50572643E+01  2.32627497E-01  8.39349949E+00
  19   19   19     Sr   38  --   1.17200332E+02  3.48769656E+01 -2.89135212E-02  8.39853143E+00
  20   20   20     Sr   38  --   1.17288062E+02  3.49345670E+01  2.01342702E-01  8.39641979E+00
  21   21   21     Ba   56  --   1.63114127E+02  5.08792089E+01 -8.97618553E-03  8.44682220E+00
  22   22   22     Ba   56  --   1.63167882E+02  5.28312576E+01 -5.55804031E-01  8.44201324E+00
  23   23   23     Ba   56  --   1.63364506E+02  5.03102432E+01  1.43918515E+00  8.45111991E+00
  24   24   24     Ba   56  --   1.62727207E+02  5.57216164E+01 -3.51828972E+00  8.44757451E+00
  25   25   25     Hg   80  --   1.69114467E+02  7.19922598E+01  1.43150540E+00  1.91889381E+01
  26   26   26     Hg   80  --   1.73338699E+02  7.64867763E+01 -2.81332664E+00  1.91862841E+01
  27   27   27     Hg   80  --   1.71527871E+02  7.49751524E+01 -1.27375787E-02  1.91842190E+01
  28   28   28     Hg   80  --   1.70522507E+02  8.04666471E+01  1.46114135E-01  1.91861490E+01
  29   29   29     Pb   82  --   1.82825097E+02  7.55008489E+01 -1.15752874E-01  1.48603863E+01
  30   30   30     Pb   82  --   1.89447009E+02  7.38464308E+01  2.83090388E+00  1.48606039E+01
  31   31   31     Pb   82  --   1.83003250E+02  7.67714947E+01 -2.03649975E+00  1.48579234E+01
  32   32   32     Pb   82  --   1.82181719E+02  7.43859873E+01 -2.18788898E+00  1.48562699E+01
------------------------------------------------------------------------------------------------
  Sum                            4.27246209E+03  1.10416031E+03 -3.16191517E-12  3.20000001E+02
```

The error bar is the root of the sum of the squares of the two changes in each element's mean. It covers the settings and the choice between these two functionals, and not the choice of how to divide space.

| Element | First run (e) | Lighter settings (e) | HSE06 (e) | ± |
| --- | --- | --- | --- | --- |
| Ba | +1.537 | +1.537 | +1.553 | 0.016 |
| Sr | +1.595 | +1.596 | +1.604 | 0.009 |
| Hg | +0.778 | +0.778 | +0.814 | 0.035 |
| Pb | +1.106 | +1.104 | +1.141 | 0.037 |
| O | -1.254 | -1.254 | -1.278 | 0.024 |

Hirshfeld's rule divides space otherwise. It shares the density at each point among the atoms in proportion to their free, neutral densities, and usually gives smaller charges. Here it was applied to the smooth valence density of the first run.

```
* Integrated atomic properties
# Integrable properties 1 to 4
# Id   cp   ncp   Name  Z   mult     Volume            Pop             Lap          electrons
  1    1    1      O    8   --   5.92691716E+01  8.48249135E+00 -2.39808245E+00  6.40253170E+00
  2    2    2      O    8   --   6.35128614E+01  8.40285040E+00 -2.19119077E+00  6.40578887E+00
  3    3    3      O    8   --   5.93013252E+01  8.35807960E+00 -2.39896501E+00  6.39729292E+00
  4    4    4      O    8   --   6.38817328E+01  8.47878540E+00 -2.17242770E+00  6.41091517E+00
  5    5    5      O    8   --   6.16307008E+01  8.50783771E+00 -2.45849260E+00  6.43583714E+00
  6    6    6      O    8   --   6.29529509E+01  8.34863867E+00 -2.27166202E+00  6.38440955E+00
  7    7    7      O    8   --   6.22817952E+01  8.43018519E+00 -2.44609708E+00  6.43733503E+00
  8    8    8      O    8   --   6.33084884E+01  8.33583760E+00 -2.26252892E+00  6.38361186E+00
  9    9    9      O    8   --   5.99165272E+01  8.37041681E+00 -2.38660294E+00  6.40483092E+00
  10   10   10     O    8   --   6.37242188E+01  8.42260405E+00 -2.18040986E+00  6.40288658E+00
  11   11   11     O    8   --   6.01867939E+01  8.48674588E+00 -2.39176828E+00  6.41108880E+00
  12   12   12     O    8   --   6.47133271E+01  8.39324655E+00 -2.17219618E+00  6.40503982E+00
  13   13   13     O    8   --   6.22859609E+01  8.44657354E+00 -2.45393382E+00  6.43057334E+00
  14   14   14     O    8   --   6.35420966E+01  8.44152784E+00 -2.26397640E+00  6.38847395E+00
  15   15   15     O    8   --   6.24047214E+01  8.39974473E+00 -2.43720461E+00  6.43518134E+00
  16   16   16     O    8   --   6.32872499E+01  8.34016202E+00 -2.26693319E+00  6.38412315E+00
  17   17   17     Sr   38  --   2.06319735E+02  3.61076917E+01  3.69195659E+00  9.67130374E+00
  18   18   18     Sr   38  --   2.04392919E+02  3.60585360E+01  3.70189158E+00  9.67145247E+00
  19   19   19     Sr   38  --   2.02059678E+02  3.61012848E+01  3.74254858E+00  9.68819946E+00
  20   20   20     Sr   38  --   2.02808811E+02  3.63097134E+01  3.69716931E+00  9.68178574E+00
  21   21   21     Ba   56  --   2.45361822E+02  7.71266821E+01  3.97566218E+00  9.70236318E+00
  22   22   22     Ba   56  --   2.45431081E+02  5.36198816E+01  3.93907709E+00  9.69498307E+00
  23   23   23     Ba   56  --   2.45884915E+02  5.42830815E+01  3.95174956E+00  9.70993796E+00
  24   24   24     Ba   56  --   2.43476279E+02  5.33931259E+01  3.97431098E+00  9.70670940E+00
  25   25   25     Hg   80  --   1.65993968E+02  7.46408963E+01  8.01262771E-02  1.94574794E+01
  26   26   26     Hg   80  --   1.69602465E+02  7.92388835E+01  4.02226457E-02  1.94454037E+01
  27   27   27     Hg   80  --   1.67423294E+02  7.55483871E+01  3.03093034E-02  1.94441796E+01
  28   28   28     Hg   80  --   1.66624456E+02  7.82393388E+01  5.93705786E-02  1.94490845E+01
  29   29   29     Pb   82  --   2.02275959E+02  7.86063957E+01  1.56759162E+00  1.55426066E+01
  30   30   30     Pb   82  --   2.05343481E+02  7.51869578E+01  1.54845261E+00  1.55351726E+01
  31   31   31     Pb   82  --   2.01901818E+02  7.80402938E+01  1.56229520E+00  1.55405519E+01
  32   32   32     Pb   82  --   2.01361488E+02  8.96576840E+01  1.58973772E+00  1.55388646E+01
------------------------------------------------------------------------------------------------
  Sum                            4.27246209E+03  1.14680456E+03 -7.79545317E-11  3.19999998E+02
```

critic2 took 18.0 s, reading the grids included, with 16 threads (AMD EPYC).

| Element | Valence | Mean N | Hirshfeld charge (e) | Bader charge (e) |
| --- | --- | --- | --- | --- |
| Ba | 10 | 9.704 | +0.296 | +1.537 |
| Sr | 10 | 9.678 | +0.322 | +1.595 |
| Hg | 20 | 19.449 | +0.551 | +0.778 |
| Pb | 16 | 15.539 | +0.461 | +1.106 |
| O | 6 | 6.407 | -0.407 | -1.254 |

The nominal charges are oxidation states that were assumed with the composition, and not calculated, so they need not be this structure's. Against them the mean Bader charges are Ba +1.54 for +2 (77%), Sr +1.60 for +2 (80%), Hg +0.78 for +2 (39%), Pb +1.11 for +2 (55%) and O -1.25 for -2 (63%).

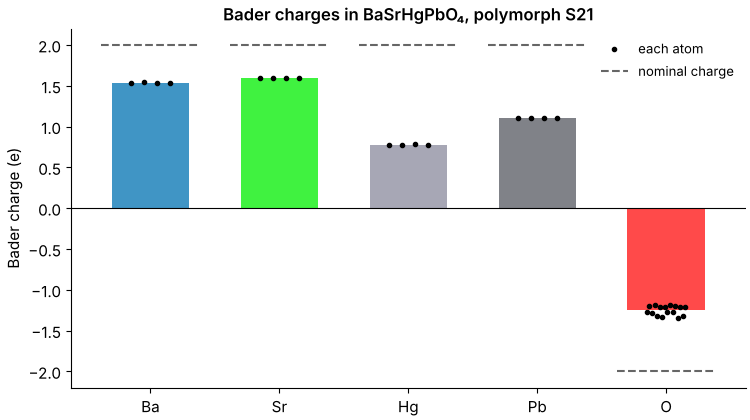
The Bader charge of each atom (dots) and each element's mean (bars), with the assumed nominal charges (dashed).

Neighbours are pairs with no third atom in the sphere that they span, and within 1.2 times either atom's nearest distance, with each distance scaled by the two covalent radii. A contact with under a fifth of the density of the densest one between the same elements is left out, as is one whose line dips twice. Along each pair's straight line the density of all electrons was interpolated, and its least value found. That lies close to the bond critical point of an unbent bond. It is low where closed shells touch, and higher where electrons are shared. Its place divides the distance into two radii.

| Pair | Distance (Å) | In the cell | Least density (e/Å³) | First radius (Å) | Second radius (Å) |
| --- | --- | --- | --- | --- | --- |
| Hg2–O10 | 1.984 | 1 | 0.935 | 1.07 | 0.91 |
| Hg3–O4 | 1.986 | 1 | 0.930 | 1.07 | 0.91 |
| Hg4–O2 | 1.991 | 1 | 0.921 | 1.08 | 0.92 |
| Hg1–O12 | 1.998 | 1 | 0.905 | 1.08 | 0.92 |
| Hg2–O16 | 2.006 | 1 | 0.893 | 1.08 | 0.92 |
| Hg3–O6 | 2.007 | 1 | 0.892 | 1.08 | 0.92 |
| Hg4–O8 | 2.007 | 1 | 0.893 | 1.08 | 0.92 |
| Hg1–O14 | 2.013 | 1 | 0.881 | 1.09 | 0.93 |
| Pb2–O5 | 2.110 | 1 | 0.708 | 1.12 | 0.99 |
| Pb4–O13 | 2.115 | 1 | 0.704 | 1.12 | 0.99 |
| Pb1–O7 | 2.118 | 1 | 0.696 | 1.12 | 1.00 |
| Pb3–O15 | 2.120 | 1 | 0.694 | 1.12 | 1.00 |
| Pb1–O3 | 2.254 | 1 | 0.520 | 1.19 | 1.06 |
| Pb2–O1 | 2.255 | 1 | 0.519 | 1.20 | 1.06 |
| Pb1–O9 | 2.258 | 1 | 0.515 | 1.20 | 1.06 |
| Pb3–O11 | 2.258 | 1 | 0.515 | 1.20 | 1.06 |
| Pb3–O1 | 2.265 | 1 | 0.508 | 1.20 | 1.06 |
| Pb4–O9 | 2.266 | 1 | 0.506 | 1.20 | 1.07 |
| Pb2–O11 | 2.268 | 1 | 0.505 | 1.20 | 1.07 |
| Pb4–O3 | 2.271 | 1 | 0.502 | 1.20 | 1.07 |
| Ba3–O5 | 2.517 | 1 | 0.319 | 1.36 | 1.16 |
| Ba1–O7 | 2.552 | 1 | 0.305 | 1.38 | 1.17 |
| Ba2–O5 | 2.559 | 1 | 0.299 | 1.38 | 1.18 |
| Ba4–O15 | 2.559 | 1 | 0.300 | 1.38 | 1.18 |
| Ba1–O2 | 2.566 | 1 | 0.282 | 1.41 | 1.15 |
| Ba2–O4 | 2.580 | 1 | 0.272 | 1.42 | 1.16 |
| Ba4–O10 | 2.595 | 1 | 0.265 | 1.40 | 1.19 |
| Ba3–O15 | 2.621 | 1 | 0.264 | 1.42 | 1.21 |
| Ba1–O12 | 2.639 | 1 | 0.256 | 1.43 | 1.21 |
| Ba2–O10 | 2.640 | 1 | 0.252 | 1.43 | 1.21 |
| Ba4–O4 | 2.644 | 1 | 0.252 | 1.43 | 1.22 |
| Ba3–O4 | 2.659 | 1 | 0.244 | 1.44 | 1.22 |
| Ba3–O11 | 2.671 | 1 | 0.240 | 1.44 | 1.23 |
| Ba2–O11 | 2.689 | 1 | 0.230 | 1.45 | 1.24 |
| Ba4–O1 | 2.731 | 1 | 0.212 | 1.47 | 1.26 |
| Ba1–O9 | 2.748 | 1 | 0.205 | 1.48 | 1.26 |
| Ba4–O14 | 2.795 | 1 | 0.188 | 1.51 | 1.29 |
| Ba3–O14 | 2.819 | 1 | 0.178 | 1.52 | 1.30 |
| Ba1–O6 | 2.863 | 1 | 0.165 | 1.55 | 1.32 |
| Ba2–O8 | 2.878 | 1 | 0.160 | 1.55 | 1.32 |
| Ba4–O16 | 2.878 | 1 | 0.161 | 1.55 | 1.32 |
| Ba2–O6 | 2.890 | 1 | 0.157 | 1.56 | 1.33 |
| Ba1–O8 | 2.895 | 1 | 0.156 | 1.56 | 1.33 |
| Ba3–O16 | 2.910 | 1 | 0.150 | 1.57 | 1.34 |
| Sr1–O7 | 2.427 | 1 | 0.287 | 1.26 | 1.16 |
| Sr3–O13 | 2.429 | 1 | 0.285 | 1.26 | 1.17 |
| Sr4–O15 | 2.433 | 1 | 0.282 | 1.27 | 1.17 |
| Sr2–O13 | 2.443 | 1 | 0.287 | 1.27 | 1.17 |
| Sr3–O7 | 2.469 | 1 | 0.270 | 1.28 | 1.19 |
| Sr4–O5 | 2.472 | 1 | 0.267 | 1.29 | 1.19 |
| Sr1–O13 | 2.494 | 1 | 0.256 | 1.30 | 1.20 |
| Sr2–O12 | 2.500 | 1 | 0.235 | 1.30 | 1.20 |
| Sr2–O2 | 2.513 | 1 | 0.247 | 1.31 | 1.21 |
| Sr1–O2 | 2.528 | 1 | 0.236 | 1.31 | 1.21 |
| Sr4–O10 | 2.543 | 1 | 0.229 | 1.32 | 1.22 |
| Sr3–O12 | 2.548 | 1 | 0.229 | 1.32 | 1.22 |
| Sr1–O9 | 2.569 | 1 | 0.219 | 1.34 | 1.23 |
| Sr4–O1 | 2.586 | 1 | 0.211 | 1.34 | 1.24 |
| Sr3–O6 | 2.611 | 1 | 0.199 | 1.36 | 1.25 |
| Sr2–O3 | 2.618 | 1 | 0.197 | 1.36 | 1.26 |
| Sr4–O8 | 2.622 | 1 | 0.194 | 1.36 | 1.26 |
| Sr2–O16 | 2.630 | 1 | 0.193 | 1.37 | 1.26 |
| Sr3–O3 | 2.634 | 1 | 0.191 | 1.37 | 1.26 |
| Sr1–O16 | 2.668 | 1 | 0.176 | 1.39 | 1.28 |
| Sr4–O6 | 2.682 | 1 | 0.173 | 1.39 | 1.29 |
| Sr3–O8 | 2.688 | 1 | 0.171 | 1.40 | 1.29 |
| Sr2–O14 | 2.739 | 1 | 0.154 | 1.40 | 1.34 |
| Sr1–O14 | 2.749 | 1 | 0.150 | 1.40 | 1.35 |
| Ba4–Pb1 | 3.784 | 1 | 0.062 | 1.82 | 1.97 |
| Ba2–Pb4 | 3.793 | 1 | 0.061 | 1.82 | 1.97 |
| Ba1–Pb3 | 3.809 | 1 | 0.060 | 1.83 | 1.98 |
| Ba3–Pb1 | 3.858 | 1 | 0.056 | 1.85 | 2.01 |
| Ba1–Ba2 | 3.629 | 1 | 0.058 | 1.81 | 1.81 |
| Ba4–Sr2 | 3.723 | 1 | 0.039 | 1.97 | 1.75 |
| Ba3–Sr1 | 3.828 | 1 | 0.034 | 2.03 | 1.80 |
| Sr2–Pb2 | 3.922 | 1 | 0.035 | 1.76 | 2.16 |
| Sr3–Pb3 | 3.924 | 1 | 0.035 | 1.77 | 2.16 |
| Sr4–Pb4 | 3.927 | 1 | 0.034 | 1.77 | 2.16 |
| Sr1–Pb2 | 3.988 | 1 | 0.032 | 1.79 | 2.19 |

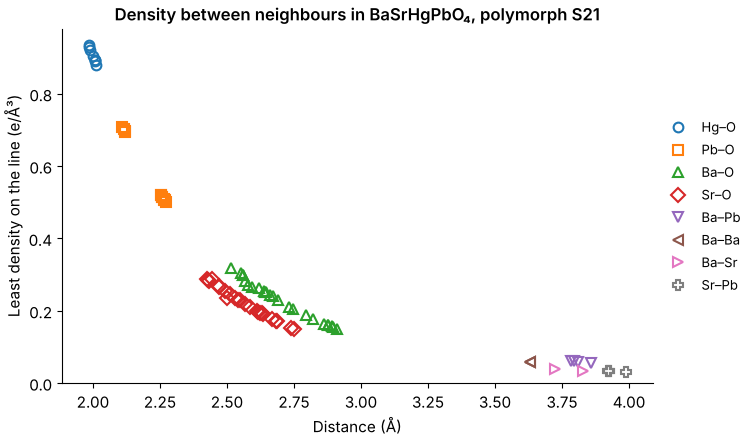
The least electron density on the straight line between each pair of neighbours, against their distance.

This is the density in e/Å³ along the densest contact of each pair of elements, against the share of the way from the first atom to the second.

| Share | Hg–O, 1.98 Å | Pb–O, 2.11 Å | Ba–O, 2.52 Å | Sr–O, 2.43 Å | Ba–Pb, 3.78 Å | Ba–Ba, 3.63 Å | Ba–Sr, 3.72 Å | Sr–Pb, 3.92 Å |
| --- | --- | --- | --- | --- | --- | --- | --- | --- |
| 0.15 | 82.7 | 59.8 | 32.7 | 19.5 | 5.7 | 6.94 | 6.15 | 3.37 |
| 0.20 | 25.7 | 22.6 | 10.1 | 5.48 | 2.02 | 2.26 | 2.09 | 1.59 |
| 0.25 | 13.2 | 11.9 | 3.64 | 3.09 | 1.05 | 1.19 | 1.09 | 0.64 |
| 0.30 | 7.11 | 5.97 | 1.97 | 1.95 | 0.514 | 0.61 | 0.534 | 0.236 |
| 0.35 | 3.75 | 2.99 | 1.25 | 1.15 | 0.238 | 0.292 | 0.247 | 0.0906 |
| 0.40 | 2.07 | 1.59 | 0.795 | 0.663 | 0.115 | 0.14 | 0.116 | 0.0439 |
| 0.45 | 1.3 | 0.978 | 0.507 | 0.401 | 0.069 | 0.0754 | 0.0607 | 0.0347 |
| 0.50 | 0.995 | 0.744 | 0.357 | 0.296 | 0.0631 | 0.0582 | 0.0413 | 0.0427 |
| 0.55 | 0.939 | 0.719 | 0.319 | 0.302 | 0.0844 | 0.0753 | 0.0404 | 0.0659 |
| 0.60 | 1.07 | 0.849 | 0.383 | 0.404 | 0.136 | 0.139 | 0.0604 | 0.113 |
| 0.65 | 1.4 | 1.16 | 0.569 | 0.631 | 0.239 | 0.292 | 0.128 | 0.203 |
| 0.70 | 1.96 | 1.73 | 0.957 | 1.07 | 0.458 | 0.61 | 0.318 | 0.393 |
| 0.75 | 2.84 | 2.63 | 1.69 | 1.86 | 0.998 | 1.19 | 0.805 | 0.852 |
| 0.80 | 4.07 | 4 | 2.99 | 3.21 | 2.73 | 2.26 | 1.86 | 2.32 |
| 0.85 | 5.64 | 5.77 | 5.03 | 5.23 | 9.07 | 6.94 | 3.75 | 7.92 |

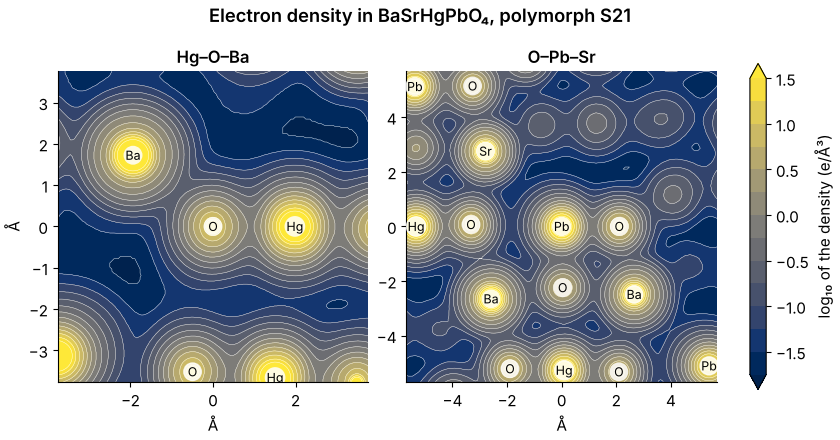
The density of all electrons in planes through Hg–O–Ba and O–Pb–Sr, with contours a quarter of a decade apart. Atoms within 0.35 Å of a plane are labelled.

The electron localisation function, ELF, is near 1 where electrons pair, 0.5 in a uniform gas, and near 0 between closed shells. It was found from the smooth valence orbitals on a grid of 48×48×70 points, so it is only qualitative near a nucleus, and means nothing inside the cores. These are its values along the same lines.

| Share | Hg–O | Pb–O | Ba–O | Sr–O | Ba–Pb | Ba–Ba | Ba–Sr | Sr–Pb |
| --- | --- | --- | --- | --- | --- | --- | --- | --- |
| 0.25 | 0.56 | 0.17 | 0.85 | 0.88 | 0.90 | 0.89 | 0.89 | 0.82 |
| 0.30 | 0.50 | 0.14 | 0.88 | 0.88 | 0.83 | 0.84 | 0.81 | 0.55 |
| 0.35 | 0.41 | 0.21 | 0.86 | 0.80 | 0.62 | 0.68 | 0.60 | 0.14 |
| 0.40 | 0.31 | 0.29 | 0.76 | 0.58 | 0.22 | 0.32 | 0.24 | 0.02 |
| 0.45 | 0.24 | 0.32 | 0.47 | 0.25 | 0.05 | 0.05 | 0.05 | 0.02 |
| 0.50 | 0.24 | 0.30 | 0.20 | 0.08 | 0.07 | 0.02 | 0.02 | 0.10 |
| 0.55 | 0.35 | 0.34 | 0.13 | 0.15 | 0.27 | 0.06 | 0.01 | 0.41 |
| 0.60 | 0.55 | 0.50 | 0.27 | 0.37 | 0.55 | 0.31 | 0.03 | 0.62 |
| 0.65 | 0.71 | 0.69 | 0.57 | 0.66 | 0.56 | 0.68 | 0.19 | 0.60 |
| 0.70 | 0.76 | 0.78 | 0.77 | 0.81 | 0.54 | 0.84 | 0.58 | 0.54 |
| 0.75 | 0.73 | 0.79 | 0.84 | 0.84 | 0.50 | 0.89 | 0.82 | 0.52 |

| Pair | Mean ELF where the density is least |
| --- | --- |
| Hg–O | 0.31 |
| Pb–O | 0.26 |
| Ba–O | 0.10 |
| Sr–O | 0.08 |
| Ba–Pb | 0.05 |
| Ba–Ba | 0.02 |
| Ba–Sr | 0.01 |
| Sr–Pb | 0.02 |

Its maxima above 0.6 that lie over 0.45 Å from every nucleus mark bonding pairs, lone pairs, or the closed outer shell of an anion or a cation. One this close to a heavy atom can lie inside its core. In a void with almost no density the function is unreliable. Those over 0.5 Å beyond the nearest atom's covalent radius aren't listed. This is the highest beside each site.

| Nearest site | ELF | Fractional position | Distance (Å) | Next nearest | Its distance (Å) |
| --- | --- | --- | --- | --- | --- |
| Ba3 | 0.92 | 0.354 0.667 0.971 | 0.77 | O15 | 2.19 |
| Ba1 | 0.91 | 0.896 0.583 0.386 | 0.82 | O2 | 2.33 |
| Ba4 | 0.91 | 0.417 0.250 0.871 | 0.84 | O10 | 2.21 |
| Ba2 | 0.91 | 0.604 0.917 0.129 | 0.87 | O4 | 2.36 |
| Sr4 | 0.90 | 0.667 0.333 0.029 | 0.69 | O5 | 2.07 |
| Sr3 | 0.90 | 0.854 0.167 0.471 | 0.66 | O7 | 2.13 |
| Sr1 | 0.89 | 0.146 0.833 0.529 | 0.65 | O13 | 2.17 |
| Sr2 | 0.89 | 0.167 0.333 0.529 | 0.69 | O2 | 2.08 |
| O14 | 0.87 | 0.333 0.479 0.771 | 0.59 | Hg1 | 2.21 |
| O16 | 0.87 | 0.146 0.042 0.700 | 0.60 | Hg2 | 2.22 |
| O8 | 0.87 | 0.667 0.500 0.214 | 0.63 | Sr4 | 2.17 |
| O6 | 0.87 | 0.833 0.021 0.286 | 0.58 | Sr3 | 2.09 |
| O2 | 0.87 | 0.125 0.625 0.400 | 0.62 | Ba1 | 2.12 |
| O12 | 0.87 | 0.875 0.333 0.600 | 0.62 | Sr2 | 2.17 |
| O10 | 0.87 | 0.625 0.125 0.900 | 0.60 | Ba4 | 2.12 |
| O4 | 0.87 | 0.375 0.854 0.100 | 0.60 | Ba2 | 2.16 |
| O9 | 0.87 | 0.417 0.812 0.514 | 0.61 | Sr1 | 1.96 |
| O1 | 0.87 | 0.062 0.271 0.971 | 0.58 | Ba4 | 2.18 |
| O3 | 0.87 | 0.562 0.208 0.486 | 0.58 | Sr3 | 2.08 |
| O11 | 0.87 | 0.062 0.708 0.986 | 0.59 | Ba3 | 2.12 |
| O15 | 0.86 | 0.417 0.375 0.086 | 0.60 | Sr4 | 1.92 |
| O5 | 0.86 | 0.604 0.625 0.914 | 0.60 | Ba3 | 2.06 |
| O13 | 0.86 | 0.083 0.125 0.414 | 0.63 | Sr3 | 1.90 |
| O7 | 0.86 | 0.896 0.917 0.586 | 0.62 | Sr1 | 2.05 |
| Pb2 | 0.68 | 0.979 0.583 0.729 | 1.54 | O14 | 2.55 |
| Pb1 | 0.68 | 0.521 0.917 0.771 | 1.50 | O16 | 2.70 |
| Pb3 | 0.68 | 0.000 0.417 0.271 | 1.52 | O8 | 2.46 |
| Pb4 | 0.67 | 0.479 0.083 0.229 | 1.52 | O6 | 2.62 |
| Hg4 | 0.61 | 0.396 0.583 0.386 | 0.50 | O2 | 1.73 |
| Hg3 | 0.61 | 0.104 0.000 0.114 | 0.53 | O4 | 1.72 |
| Hg2 | 0.61 | 0.896 0.083 0.886 | 0.52 | O10 | 1.69 |
| Hg1 | 0.61 | 0.604 0.396 0.614 | 0.52 | O12 | 1.77 |

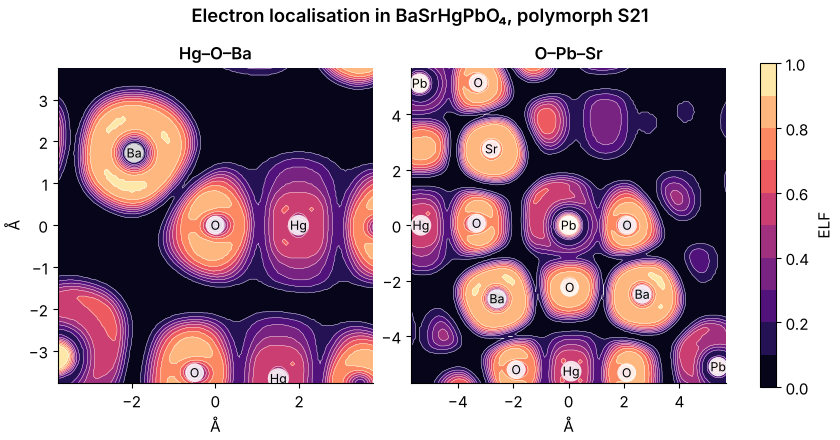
The electron localisation function of the valence electrons in planes through Hg–O–Ba and O–Pb–Sr. Atoms within 0.35 Å of a plane are labelled, and values inside their cores mean nothing. Any specks or ragged edges where the density is low are numerical noise.

VASP averages an electron's electrostatic energy in the smooth density over a small sphere round each nucleus. Between atoms of one element, a lower energy tends to bind the core electrons more tightly. It isn't a core level, which also feels exchange and correlation, and the true shape of the atom's own shells inside its sphere. So calculated core levels can split by more or less. These are VASP's values in eV, with the atoms in order of atomic number.

```
 average (electrostatic) potential at core
       1-119.3264       2-119.5498       3-119.4072       4-119.5261       5-118.9691
       6-119.6285       7-118.9557       8-119.6455       9-119.3820      10-119.5511
      11-119.2910      12-119.5186      13-118.9144      14-119.6160      15-118.9128
      16-119.6622      17 -60.3138      18 -60.4782      19 -60.2320      20 -60.1814
      21 -87.5475      22 -87.5190      23 -87.2991      24 -87.4663      25 -97.2442
      26 -97.2625      27 -97.2273      28 -97.2670      29 -56.9082      30 -56.8751
      31 -56.8483      32 -56.8929
```

| Site | Energy at the core (eV) | Below the element's mean (eV) | Madelung potential of the Bader charges (V) | Of the nominal charges (V) |
| --- | --- | --- | --- | --- |
| Ba1 | -87.547 | +0.09 | -13.04 | -18.51 |
| Ba2 | -87.519 | +0.06 | -13.25 | -18.82 |
| Ba3 | -87.299 | -0.16 | -13.54 | -18.99 |
| Ba4 | -87.466 | +0.01 | -13.25 | -18.76 |
| Sr1 | -60.314 | +0.01 | -15.16 | -21.03 |
| Sr2 | -60.478 | +0.18 | -14.83 | -20.79 |
| Sr3 | -60.232 | -0.07 | -15.20 | -21.07 |
| Sr4 | -60.181 | -0.12 | -15.46 | -21.50 |
| Hg1 | -97.244 | -0.01 | -9.71 | -19.87 |
| Hg2 | -97.263 | +0.01 | -9.71 | -19.94 |
| Hg3 | -97.227 | -0.02 | -9.85 | -20.16 |
| Hg4 | -97.267 | +0.02 | -9.72 | -19.94 |
| Pb1 | -56.908 | +0.03 | -11.56 | -19.45 |
| Pb2 | -56.875 | -0.01 | -11.76 | -19.81 |
| Pb3 | -56.848 | -0.03 | -11.80 | -19.79 |
| Pb4 | -56.893 | +0.01 | -11.62 | -19.58 |
| O1 | -119.326 | -0.04 | +10.98 | +18.27 |
| O2 | -119.550 | +0.18 | +11.71 | +19.36 |
| O3 | -119.407 | +0.04 | +11.29 | +18.60 |
| O4 | -119.526 | +0.16 | +11.22 | +19.23 |
| O5 | -118.969 | -0.40 | +12.17 | +17.61 |
| O6 | -119.629 | +0.26 | +12.34 | +20.08 |
| O7 | -118.956 | -0.41 | +12.55 | +17.87 |
| O8 | -119.645 | +0.28 | +12.28 | +20.07 |
| O9 | -119.382 | +0.02 | +11.34 | +18.69 |
| O10 | -119.551 | +0.19 | +11.30 | +19.18 |
| O11 | -119.291 | -0.08 | +11.08 | +18.36 |
| O12 | -119.519 | +0.15 | +11.56 | +19.28 |
| O13 | -118.914 | -0.45 | +12.67 | +17.79 |
| O14 | -119.616 | +0.25 | +12.26 | +20.12 |
| O15 | -118.913 | -0.45 | +12.05 | +17.47 |
| O16 | -119.662 | +0.30 | +12.37 | +20.17 |

The Madelung potentials are Ewald sums over point charges at the other nuclei. A higher one binds electrons more tightly, but it leaves out the atom's own charge and the shapes of its neighbours, so it need not follow small shifts. Their energy, E = ½ Σ qV, is -7.78 eV per atom with the Bader charges and -19.38 with the nominal ones.

## Thermal expansion and heat capacity of polymorph S21

The phonons here are calculated in the learned interatomic potential that was used for the structure search.

A harmonic crystal doesn't expand. A real one does because its frequencies change with strain, so that straining it can lower the phonons' free energy at the cost of some elastic energy. Two routes are taken. The first expands to first order about the static structure, which gives every direction. The second finds the least of the free energy over several volumes, which also gives the bulk modulus against temperature, but it keeps the static shape of the cell at each volume. Neither includes the change of frequency that the phonons' own amplitudes bring.

### Polymorph S21

The structure (P1, 32 atoms) was taken from DFT and relaxed again in the learned potential, since phonons need a structure at rest in the forces that are used. Its volume went from 19.785 to 19.705 Å³ per atom, a change of −0.4%, and the furthest that an atom moved within the cell was 0.032 Å. The conventional cell is then a = 7.680, b = 7.738 and c = 11.183 Å, with α = 80.3°, β = 82.6° and γ = 75.1°.

The force constants come from moving each of the 32 atoms of the primitive cell by ±0.02 Å along three axes, in a supercell of 2240 atoms whose shortest repeat is 37.9 Å. On a mesh of 10×10×6 wave vectors, which avoids Γ, the frequencies reach 20.09 THz and average 6.93 THz. The lowest is 0.12 THz, so none is imaginary.

The mesh's modes are spread as follows, per atom of the crystal. Each mode is divided among the elements by their shares of its kinetic energy.

| Frequency (THz) | All | O | Sr | Ba | Hg | Pb |
| --- | --- | --- | --- | --- | --- | --- |
| 0.00 to 0.67 | 0.0121 | 0.0011 | 0.0014 | 0.0023 | 0.0033 | 0.0040 |
| 0.67 to 1.34 | 0.1960 | 0.0143 | 0.0123 | 0.0247 | 0.0330 | 0.1118 |
| 1.34 to 2.01 | 0.3090 | 0.0156 | 0.0145 | 0.0336 | 0.1788 | 0.0664 |
| 2.01 to 2.68 | 0.2603 | 0.0189 | 0.0204 | 0.0704 | 0.0950 | 0.0556 |
| 2.68 to 3.35 | 0.2331 | 0.0126 | 0.0531 | 0.1039 | 0.0227 | 0.0407 |
| 3.35 to 4.02 | 0.1648 | 0.0078 | 0.0669 | 0.0537 | 0.0092 | 0.0273 |
| 4.02 to 4.69 | 0.1573 | 0.0056 | 0.0730 | 0.0443 | 0.0084 | 0.0261 |
| 4.69 to 5.36 | 0.1561 | 0.0058 | 0.0997 | 0.0285 | 0.0028 | 0.0194 |
| 5.36 to 6.03 | 0.0112 | 0.0003 | 0.0086 | 0.0007 | 0.0001 | 0.0016 |
| 6.03 to 6.70 | 0.1092 | 0.0996 | 0.0055 | 0.0029 | 0.0009 | 0.0004 |
| 6.70 to 7.37 | 0.1291 | 0.1204 | 0.0050 | 0.0021 | 0.0008 | 0.0007 |
| 7.37 to 8.04 | 0.1634 | 0.1557 | 0.0038 | 0.0018 | 0.0012 | 0.0009 |
| 8.04 to 8.71 | 0.1807 | 0.1714 | 0.0033 | 0.0021 | 0.0022 | 0.0017 |
| 8.71 to 9.38 | 0.1404 | 0.1332 | 0.0022 | 0.0010 | 0.0006 | 0.0035 |
| 9.38 to 10.05 | 0.0801 | 0.0762 | 0.0013 | 0.0006 | 0.0005 | 0.0016 |
| 10.05 to 10.71 | 0.0706 | 0.0668 | 0.0007 | 0.0005 | 0.0003 | 0.0023 |
| 10.71 to 11.38 | 0.1044 | 0.1003 | 0.0013 | 0.0008 | 0.0003 | 0.0016 |
| 11.38 to 12.05 | 0.0847 | 0.0816 | 0.0005 | 0.0004 | 0.0001 | 0.0021 |
| 12.05 to 12.72 | 0.0386 | 0.0365 | 0.0004 | 0.0003 | 0.0001 | 0.0013 |
| 12.72 to 13.39 | 0.0209 | 0.0195 | 0.0003 | 0.0002 | 0.0001 | 0.0009 |
| 13.39 to 14.06 | 0.0028 | 0.0026 | 0.0001 | 0.0000 | 0.0000 | 0.0001 |
| 15.40 to 16.07 | 0.0195 | 0.0184 | 0.0001 | 0.0000 | 0.0004 | 0.0006 |
| 16.07 to 16.74 | 0.0921 | 0.0874 | 0.0002 | 0.0001 | 0.0022 | 0.0022 |
| 16.74 to 17.41 | 0.1232 | 0.1187 | 0.0002 | 0.0001 | 0.0023 | 0.0019 |
| 17.41 to 18.08 | 0.0152 | 0.0145 | 0.0001 | 0.0000 | 0.0004 | 0.0002 |
| 18.08 to 18.75 | 0.0743 | 0.0687 | 0.0001 | 0.0001 | 0.0054 | 0.0001 |
| 18.75 to 19.42 | 0.0428 | 0.0393 | 0.0000 | 0.0000 | 0.0034 | 0.0001 |
| 19.42 to 20.09 | 0.0079 | 0.0072 | 0.0000 | 0.0000 | 0.0006 | 0.0000 |

#### Heat capacity and entropy

With x = hν/kT, a mode adds k·x²eˣ/(eˣ − 1)² to the heat capacity, k[x/(eˣ − 1) − ln(1 − e⁻ˣ)] to the entropy, and hν/2 + kT ln(1 − e⁻ˣ) to the free energy. These are averaged over the mesh, and given per atom. The mean square frequency is 74.21 THz², which corresponds to a Debye temperature of (h/k)·√(5⟨ν²⟩/3) = 534 K.

| T (K) | Free energy (meV) | Energy (meV) | Entropy (k) | Cv (k) | Cv (J/(g K)) |
| --- | --- | --- | --- | --- | --- |
| 0 | 43.02 | 43.02 | 0.0000 | 0.0000 | 0.0000 |
| 30 | 42.81 | 43.49 | 0.2625 | 0.5060 | 0.0483 |
| 40 | 42.51 | 44.02 | 0.4380 | 0.7193 | 0.0687 |
| 50 | 42.06 | 44.72 | 0.6189 | 0.9043 | 0.0863 |
| 75 | 40.24 | 47.10 | 1.0608 | 1.2862 | 0.1228 |
| 100 | 37.51 | 50.21 | 1.4742 | 1.5912 | 0.1519 |
| 125 | 33.91 | 53.91 | 1.8566 | 1.8356 | 0.1752 |
| 150 | 29.53 | 58.08 | 2.2092 | 2.0310 | 0.1939 |
| 200 | 18.63 | 67.49 | 2.8351 | 2.3133 | 0.2208 |
| 250 | 5.23 | 77.88 | 3.3725 | 2.4976 | 0.2384 |
| 300 | −10.33 | 88.92 | 3.8395 | 2.6210 | 0.2502 |
| 350 | −27.78 | 100.41 | 4.2502 | 2.7060 | 0.2583 |
| 400 | −46.90 | 112.21 | 4.6157 | 2.7664 | 0.2641 |
| 450 | −67.50 | 124.23 | 4.9443 | 2.8105 | 0.2683 |
| 500 | −89.46 | 136.41 | 5.2422 | 2.8435 | 0.2715 |
| 600 | −136.95 | 161.12 | 5.7649 | 2.8884 | 0.2758 |
| 700 | −188.60 | 186.14 | 6.2124 | 2.9167 | 0.2785 |
| 800 | −243.85 | 211.36 | 6.6032 | 2.9356 | 0.2803 |
| 900 | −302.28 | 236.72 | 6.9498 | 2.9487 | 0.2815 |
| 1000 | −363.53 | 262.17 | 7.2610 | 2.9582 | 0.2824 |

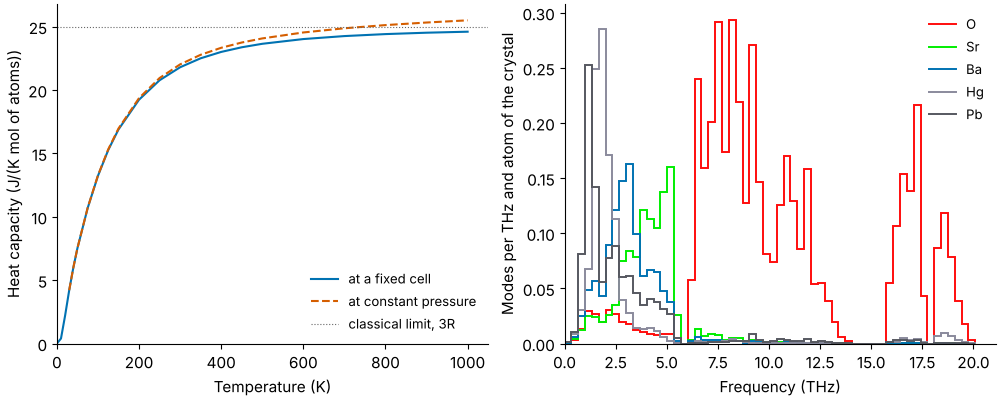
The lattice's heat capacity in S21 (left), and the density of the phonons from which it comes, divided among the elements by their shares of each mode's kinetic energy (right).

#### Stiffness

The cell was strained by ±0.6% in each of the six Voigt directions, with shears as engineering strains, and its atoms were relaxed each time. x, y and z are the Cartesian axes in which the conventional cell's unit vectors are a = (1.000, 0.000, 0.000), b = (0.257, 0.966, 0.000), c = (0.129, 0.140, 0.982). Stresses are in GPa, and positive in tension.

| Strain | xx | yy | zz | yz | xz | xy | Energy (meV/atom) | Largest shift (Å) |
| --- | --- | --- | --- | --- | --- | --- | --- | --- |
| +xx | 0.831 | 0.216 | 0.243 | 0.014 | −0.066 | −0.088 | 0.309 | 0.010 |
| −xx | −0.862 | −0.229 | −0.260 | −0.015 | 0.067 | 0.090 | 0.316 | 0.010 |
| +yy | 0.218 | 0.424 | 0.146 | 0.019 | −0.032 | −0.024 | 0.157 | 0.009 |
| −yy | −0.227 | −0.433 | −0.154 | −0.019 | 0.034 | 0.022 | 0.159 | 0.009 |
| +zz | 0.246 | 0.147 | 0.286 | 0.016 | −0.034 | −0.041 | 0.105 | 0.014 |
| −zz | −0.257 | −0.154 | −0.289 | −0.017 | 0.038 | 0.043 | 0.106 | 0.014 |
| +yz | 0.013 | 0.017 | 0.014 | 0.117 | −0.016 | −0.017 | 0.043 | 0.009 |
| −yz | −0.016 | −0.021 | −0.019 | −0.118 | 0.017 | 0.017 | 0.044 | 0.009 |
| +xz | −0.067 | −0.034 | −0.037 | −0.016 | 0.142 | 0.017 | 0.053 | 0.007 |
| −xz | 0.067 | 0.033 | 0.035 | 0.016 | −0.141 | −0.018 | 0.052 | 0.007 |
| +xy | −0.090 | −0.023 | −0.043 | −0.017 | 0.018 | 0.166 | 0.061 | 0.008 |
| −xy | 0.088 | 0.024 | 0.041 | 0.017 | −0.017 | −0.165 | 0.061 | 0.008 |

Each column of the stiffness is the difference between two such stresses over 0.012. So C₁₁ = (0.831 − (−0.862))/0.012 = 141.1 GPa. Making the matrix symmetric and giving it the relaxed structure's symmetry changes no entry by more than 0.1 GPa.

| C (GPa) | xx | yy | zz | yz | xz | xy |
| --- | --- | --- | --- | --- | --- | --- |
| xx | 141.1 | 37.1 | 41.9 | 2.4 | −11.1 | −14.8 |
| yy | 37.1 | 71.4 | 25.1 | 3.1 | −5.6 | −3.9 |
| zz | 41.9 | 25.1 | 47.9 | 2.7 | −6.0 | −7.0 |
| yz | 2.4 | 3.1 | 2.7 | 19.6 | −2.7 | −2.8 |
| xz | −11.1 | −5.6 | −6.0 | −2.7 | 23.6 | 2.9 |
| xy | −14.8 | −3.9 | −7.0 | −2.8 | 2.9 | 27.6 |

Its least eigenvalue is 17.8 GPa, so it resists every strain. Its inverse is the compliance S, and one over the sum of S's upper left nine entries is the static bulk modulus under even pressure, 37.6 GPa.

#### Grüneisen parameters

The force constants were calculated again in each of the twelve strained cells. A mode with eigenvector e and angular frequency ω then has γᵢ = −⟨e|∂D/∂εᵢ|e⟩/(2ω²) = −∂ln ω/∂εᵢ, where D is the dynamical matrix, and its volume parameter is the mean of γ along x, y and z. The optical modes at Γ are these. Modes within 0.005 THz share their mean. No separate long-range electric term is added to the phonons, so the splitting of longitudinal from transverse optical modes is missing at Γ and rough near it.

| Mode | THz | Mostly | γ xx | γ yy | γ zz | γ volume |
| --- | --- | --- | --- | --- | --- | --- |
| 4 | 0.98 | Pb 65% | 1.48 | 2.82 | 2.49 | 2.26 |
| 5 | 1.04 | Pb 65% | 0.90 | 0.20 | 0.26 | 0.46 |
| 6 | 1.19 | Pb 73% | 0.92 | 0.15 | 1.39 | 0.82 |
| 7 | 1.22 | Pb 53% | 1.04 | 1.68 | 2.93 | 1.89 |
| 8 | 1.33 | Pb 47% | 1.89 | 2.16 | 1.66 | 1.90 |
| 9 | 1.38 | Pb 52% | 0.75 | 2.60 | 0.81 | 1.39 |
| 10 | 1.48 | Pb 50% | 1.44 | 1.56 | 0.87 | 1.29 |
| 11 | 1.51 | Hg 70% | 0.87 | 0.06 | 0.12 | 0.35 |
| 12 | 1.61 | Hg 81% | 1.72 | 1.96 | 0.81 | 1.50 |
| 13 | 1.71 | Hg 58% | 1.06 | 1.81 | 1.60 | 1.49 |
| 14 | 1.78 | Hg 79% | 0.71 | 0.84 | 0.79 | 0.78 |
| 15 | 1.83 | Hg 87% | 0.79 | 1.80 | 0.85 | 1.15 |
| 16 | 1.89 | Hg 66% | 1.53 | 2.20 | 1.61 | 1.78 |
| 17 | 2.14 | Hg 62% | 0.53 | 0.52 | 0.31 | 0.45 |
| 18 | 2.17 | Hg 40% | 0.10 | 0.60 | 0.33 | 0.34 |
| 19 | 2.22 | Ba 45% | 0.74 | 0.58 | 0.69 | 0.67 |
| 20 | 2.31 | Ba 50% | 0.58 | 0.43 | 0.77 | 0.59 |
| 21 | 2.35 | Pb 47% | 0.60 | 0.81 | 0.67 | 0.69 |
| 22 | 2.40 | Hg 33% | 0.72 | 0.70 | 0.33 | 0.58 |
| 23 | 2.43 | Hg 34% | 0.48 | 0.99 | 0.86 | 0.78 |
| 24 | 2.50 | Hg 50% | 0.22 | 0.56 | 0.21 | 0.33 |
| 25 | 2.54 | Ba 33% | 0.77 | 0.77 | 1.02 | 0.85 |
| 26 | 2.66 | Ba 34% | 0.80 | 0.49 | 1.05 | 0.78 |
| 27 | 2.79 | Ba 43% | 0.89 | 0.75 | 0.77 | 0.80 |
| 28 | 2.88 | Sr 59% | 1.31 | 1.18 | 1.03 | 1.17 |
| 29 | 2.96 | Pb 43% | 0.75 | 0.25 | 0.67 | 0.56 |
| 30 | 3.02 | Ba 53% | 1.36 | 0.83 | 0.64 | 0.94 |
| 31 | 3.08 | Ba 59% | 1.12 | 0.92 | 1.18 | 1.07 |
| 32 | 3.13 | Ba 49% | 1.17 | 0.73 | 1.07 | 0.99 |
| 33 | 3.28 | Ba 36% | 1.04 | 0.68 | 0.83 | 0.85 |
| 34 | 3.30 | Sr 39% | 1.78 | 1.04 | 1.14 | 1.32 |
| 35 | 3.45 | Sr 38% | 1.19 | 0.54 | 1.10 | 0.94 |
| 36 | 3.65 | Ba 43% | 1.44 | 0.95 | 0.90 | 1.09 |
| 37 | 3.79 | Sr 64% | 1.83 | 1.17 | 1.29 | 1.43 |
| 38 | 3.95 | Sr 77% | 1.76 | 0.57 | 1.01 | 1.11 |
| 39 | 4.10 | Ba 45% | 1.22 | 0.73 | 0.26 | 0.74 |
| 40 | 4.38 | Sr 48% | 1.36 | 0.92 | 0.57 | 0.95 |
| 41 | 4.48 | Sr 55% | 1.65 | 0.95 | 0.71 | 1.10 |
| 42 | 4.58 | Ba 64% | 1.16 | 0.68 | 0.68 | 0.84 |
| 43 | 4.78 | Sr 63% | 1.84 | 1.34 | 0.92 | 1.37 |
| 44 | 4.91 | Sr 57% | 2.33 | 0.80 | 0.88 | 1.34 |
| 45 | 5.04 | Sr 53% | 1.14 | 1.02 | 0.58 | 0.91 |
| 46 | 5.21 | Sr 60% | 1.44 | 1.11 | 0.73 | 1.09 |
| 47 | 5.31 | Sr 68% | 1.85 | 1.31 | 0.78 | 1.31 |
| 48 | 5.40 | Sr 84% | 1.78 | 1.53 | 0.75 | 1.35 |
| 49 | 6.22 | O 88% | 2.19 | 2.64 | 1.92 | 2.25 |
| 50 | 6.50 | O 92% | 1.73 | 2.42 | 1.45 | 1.87 |
| 51 | 6.52 | O 90% | 1.85 | 2.52 | 1.29 | 1.89 |
| 52 | 6.69 | O 95% | 1.80 | 2.30 | 1.26 | 1.79 |
| 53 | 6.80 | O 93% | 1.97 | 2.25 | 1.39 | 1.87 |
| 54 | 7.07 | O 90% | 2.55 | 1.51 | 1.12 | 1.73 |
| 55 | 7.23 | O 90% | 2.12 | 1.19 | 1.01 | 1.44 |
| 56 | 7.40 | O 95% | 1.86 | 1.07 | 0.99 | 1.31 |
| 57 | 7.47 | O 93% | 2.43 | 1.21 | 1.24 | 1.62 |
| 58 | 7.58 | O 96% | 3.00 | 0.68 | 1.23 | 1.63 |
| 59 | 7.67 | O 92% | 0.94 | 0.43 | 0.40 | 0.59 |
| 60 | 7.70 | O 96% | 2.22 | 0.98 | 1.16 | 1.45 |
| 61 | 7.95 | O 93% | 1.69 | 1.21 | 0.85 | 1.25 |
| 62 | 8.03 | O 95% | 0.71 | 0.64 | 0.54 | 0.63 |
| 63 | 8.13 | O 94% | 0.55 | 0.63 | 0.31 | 0.50 |
| 64 | 8.23 | O 95% | 1.62 | 0.83 | 0.56 | 1.01 |
| 65 | 8.28 | O 95% | 1.13 | 0.93 | 0.44 | 0.83 |
| 66 | 8.44 | O 95% | 1.36 | 1.14 | 0.38 | 0.96 |
| 67 | 8.55 | O 96% | 0.82 | 0.76 | 0.55 | 0.71 |
| 68 | 8.71 | O 95% | 1.04 | 0.85 | 0.27 | 0.72 |
| 69 | 8.76 | O 95% | 1.16 | 0.67 | 0.37 | 0.73 |
| 70 | 9.11 | O 95% | 0.11 | 0.74 | −0.02 | 0.27 |
| 71 | 9.21 | O 96% | 0.04 | 0.46 | −0.18 | 0.11 |
| 72 | 9.30 | O 95% | 0.18 | 0.44 | −0.24 | 0.13 |
| 73 | 9.44 | O 95% | 0.10 | 0.64 | −0.08 | 0.22 |
| 74 | 9.68 | O 97% | 1.06 | 1.09 | 0.88 | 1.01 |
| 75 | 10.03 | O 94% | 0.19 | 0.15 | −0.13 | 0.07 |
| 76 | 10.49 | O 95% | 0.44 | 0.40 | 0.16 | 0.34 |
| 77 | 10.82 | O 98% | 1.32 | 0.37 | 0.10 | 0.60 |
| 78 | 11.11 | O 98% | 1.29 | 0.43 | 0.22 | 0.65 |
| 79 | 11.18 | O 94% | 1.21 | 0.34 | −0.13 | 0.47 |
| 80 | 11.44 | O 96% | 1.17 | 0.20 | 0.12 | 0.49 |
| 81 | 11.66 | O 96% | 0.91 | 0.32 | 0.05 | 0.43 |
| 82 | 11.87 | O 97% | 0.29 | 0.31 | −0.03 | 0.19 |
| 83 | 11.97 | O 97% | 0.16 | 0.37 | −0.06 | 0.15 |
| 84 | 12.79 | O 93% | 1.34 | 0.55 | 0.23 | 0.71 |
| 85 | 15.99 | O 95% | 1.67 | 0.32 | 0.20 | 0.73 |
| 86 | 16.42 | O 95% | 1.53 | 0.44 | 0.04 | 0.67 |
| 87 | 16.53 | O 96% | 1.36 | 0.17 | 0.17 | 0.57 |
| 88 | 16.75 | O 96% | 1.63 | 0.32 | 0.12 | 0.69 |
| 89 | 16.88 | O 97% | 1.32 | 0.27 | 0.30 | 0.63 |
| 90 | 17.03 | O 96% | 1.14 | 0.20 | 0.39 | 0.58 |
| 91 | 17.03 | O 97% | 1.14 | 0.20 | 0.39 | 0.58 |
| 92 | 17.27 | O 95% | 1.38 | 0.28 | 0.33 | 0.67 |
| 93 | 18.14 | O 92% | 1.65 | 0.48 | 0.46 | 0.86 |
| 94 | 18.47 | O 92% | 1.40 | 0.54 | 0.43 | 0.79 |
| 95 | 18.57 | O 93% | 1.55 | 0.55 | 0.43 | 0.84 |
| 96 | 18.88 | O 92% | 1.41 | 0.53 | 0.41 | 0.78 |

Over the whole mesh, with the branches numbered by frequency at each wave vector:

| Branch | Range (THz) | Mean γ | Its standard deviation | Heat capacity at 300 K (k) | Mostly |
| --- | --- | --- | --- | --- | --- |
| 1 | 0.12 to 1.00 | 0.41 | 0.86 | 0.999 | Pb 48% |
| 2 | 0.16 to 1.10 | 0.61 | 0.44 | 0.998 | Pb 50% |
| 3 | 0.29 to 1.16 | 0.74 | 0.64 | 0.998 | Pb 58% |
| 4 | 0.87 to 1.22 | 0.89 | 0.48 | 0.997 | Pb 62% |
| 5 | 0.94 to 1.29 | 0.95 | 0.40 | 0.997 | Pb 60% |
| 6 | 1.04 to 1.37 | 1.13 | 0.33 | 0.997 | Pb 56% |
| 7 | 1.18 to 1.47 | 1.22 | 0.24 | 0.996 | Pb 50% |
| 8 | 1.26 to 1.53 | 1.32 | 0.26 | 0.996 | Pb 43% |
| 9 | 1.35 to 1.59 | 1.32 | 0.27 | 0.996 | Hg 44% |
| 10 | 1.40 to 1.63 | 1.22 | 0.24 | 0.995 | Hg 52% |
| 11 | 1.46 to 1.69 | 1.12 | 0.28 | 0.995 | Hg 59% |
| 12 | 1.54 to 1.77 | 1.27 | 0.26 | 0.994 | Hg 66% |
| 13 | 1.63 to 1.83 | 1.26 | 0.20 | 0.994 | Hg 68% |
| 14 | 1.68 to 1.86 | 1.18 | 0.24 | 0.993 | Hg 68% |
| 15 | 1.75 to 1.92 | 1.04 | 0.22 | 0.993 | Hg 71% |
| 16 | 1.81 to 1.98 | 0.98 | 0.22 | 0.992 | Hg 68% |
| 17 | 1.90 to 2.18 | 0.78 | 0.18 | 0.991 | Hg 48% |
| 18 | 2.00 to 2.26 | 0.78 | 0.18 | 0.991 | Hg 46% |
| 19 | 2.04 to 2.31 | 0.78 | 0.20 | 0.990 | Hg 42% |
| 20 | 2.15 to 2.36 | 0.70 | 0.16 | 0.989 | Hg 43% |
| 21 | 2.25 to 2.41 | 0.78 | 0.15 | 0.989 | Hg 40% |
| 22 | 2.32 to 2.44 | 0.74 | 0.11 | 0.988 | Hg 39% |
| 23 | 2.36 to 2.56 | 0.81 | 0.11 | 0.987 | Hg 31% |
| 24 | 2.47 to 2.62 | 0.84 | 0.17 | 0.986 | Ba 35% |
| 25 | 2.53 to 2.82 | 0.91 | 0.15 | 0.985 | Ba 41% |
| 26 | 2.60 to 2.90 | 0.90 | 0.16 | 0.984 | Ba 44% |
| 27 | 2.75 to 2.99 | 0.89 | 0.15 | 0.983 | Ba 45% |
| 28 | 2.80 to 3.06 | 0.92 | 0.18 | 0.982 | Ba 40% |
| 29 | 2.89 to 3.17 | 0.88 | 0.16 | 0.981 | Ba 39% |
| 30 | 2.97 to 3.22 | 0.90 | 0.17 | 0.980 | Ba 45% |
| 31 | 3.04 to 3.33 | 0.92 | 0.13 | 0.979 | Ba 49% |
| 32 | 3.11 to 3.42 | 0.97 | 0.16 | 0.978 | Ba 47% |
| 33 | 3.14 to 3.54 | 0.94 | 0.14 | 0.976 | Ba 45% |
| 34 | 3.31 to 3.63 | 0.95 | 0.13 | 0.975 | Ba 37% |
| 35 | 3.45 to 3.79 | 0.91 | 0.15 | 0.973 | Ba 38% |
| 36 | 3.62 to 3.87 | 1.04 | 0.15 | 0.971 | Sr 40% |
| 37 | 3.78 to 4.02 | 1.06 | 0.14 | 0.968 | Sr 53% |
| 38 | 3.93 to 4.10 | 0.97 | 0.10 | 0.966 | Sr 60% |
| 39 | 3.99 to 4.22 | 0.97 | 0.13 | 0.965 | Sr 45% |
| 40 | 4.12 to 4.46 | 1.01 | 0.11 | 0.962 | Sr 49% |
| 41 | 4.19 to 4.56 | 1.03 | 0.09 | 0.960 | Ba 38% |
| 42 | 4.39 to 4.60 | 1.11 | 0.13 | 0.958 | Sr 42% |
| 43 | 4.49 to 4.86 | 1.34 | 0.11 | 0.955 | Sr 62% |
| 44 | 4.63 to 5.01 | 1.19 | 0.11 | 0.951 | Sr 62% |
| 45 | 4.81 to 5.12 | 0.99 | 0.18 | 0.949 | Sr 55% |
| 46 | 4.88 to 5.20 | 1.03 | 0.13 | 0.948 | Sr 57% |
| 47 | 5.07 to 5.33 | 1.28 | 0.19 | 0.944 | Sr 73% |
| 48 | 5.18 to 5.47 | 1.09 | 0.22 | 0.942 | Sr 78% |
| 49 | 6.17 to 6.43 | 2.10 | 0.12 | 0.919 | O 90% |
| 50 | 6.40 to 6.54 | 2.05 | 0.16 | 0.916 | O 91% |
| 51 | 6.49 to 6.69 | 1.92 | 0.14 | 0.912 | O 92% |
| 52 | 6.59 to 6.81 | 1.91 | 0.19 | 0.910 | O 92% |
| 53 | 6.70 to 7.09 | 1.84 | 0.14 | 0.905 | O 94% |
| 54 | 6.88 to 7.21 | 1.63 | 0.16 | 0.900 | O 94% |
| 55 | 7.17 to 7.38 | 1.48 | 0.13 | 0.895 | O 92% |
| 56 | 7.24 to 7.48 | 1.51 | 0.11 | 0.892 | O 93% |
| 57 | 7.36 to 7.55 | 1.51 | 0.12 | 0.890 | O 95% |
| 58 | 7.45 to 7.62 | 1.53 | 0.14 | 0.887 | O 96% |
| 59 | 7.51 to 7.78 | 1.48 | 0.12 | 0.884 | O 96% |
| 60 | 7.64 to 7.99 | 1.34 | 0.22 | 0.880 | O 95% |
| 61 | 7.88 to 8.15 | 0.79 | 0.15 | 0.874 | O 95% |
| 62 | 7.97 to 8.25 | 0.73 | 0.11 | 0.871 | O 95% |
| 63 | 8.05 to 8.35 | 0.71 | 0.10 | 0.868 | O 95% |
| 64 | 8.14 to 8.46 | 0.70 | 0.12 | 0.865 | O 94% |
| 65 | 8.21 to 8.54 | 0.66 | 0.10 | 0.862 | O 95% |
| 66 | 8.35 to 8.63 | 0.65 | 0.09 | 0.859 | O 95% |
| 67 | 8.53 to 8.83 | 0.64 | 0.09 | 0.854 | O 95% |
| 68 | 8.70 to 8.96 | 0.61 | 0.10 | 0.849 | O 95% |
| 69 | 8.77 to 9.14 | 0.32 | 0.11 | 0.842 | O 95% |
| 70 | 9.10 to 9.27 | 0.26 | 0.07 | 0.838 | O 95% |
| 71 | 9.21 to 9.32 | 0.26 | 0.06 | 0.836 | O 95% |
| 72 | 9.26 to 9.51 | 0.28 | 0.13 | 0.830 | O 95% |
| 73 | 9.42 to 10.13 | 0.53 | 0.15 | 0.822 | O 95% |
| 74 | 9.57 to 10.27 | 0.67 | 0.13 | 0.814 | O 95% |
| 75 | 10.04 to 10.68 | 0.28 | 0.16 | 0.799 | O 94% |
| 76 | 10.32 to 10.93 | 0.42 | 0.11 | 0.792 | O 95% |
| 77 | 10.59 to 11.04 | 0.63 | 0.09 | 0.783 | O 96% |
| 78 | 10.69 to 11.23 | 0.70 | 0.08 | 0.779 | O 96% |
| 79 | 10.95 to 11.48 | 0.65 | 0.11 | 0.770 | O 96% |
| 80 | 11.08 to 11.68 | 0.62 | 0.19 | 0.765 | O 96% |
| 81 | 11.58 to 11.91 | 0.20 | 0.12 | 0.750 | O 97% |
| 82 | 11.70 to 12.10 | 0.19 | 0.11 | 0.745 | O 97% |
| 83 | 11.97 to 12.77 | 0.28 | 0.15 | 0.730 | O 95% |
| 84 | 12.47 to 14.06 | 0.26 | 0.16 | 0.708 | O 93% |
| 85 | 15.96 to 16.42 | 0.71 | 0.03 | 0.592 | O 95% |
| 86 | 16.15 to 16.53 | 0.73 | 0.06 | 0.584 | O 95% |
| 87 | 16.39 to 16.66 | 0.62 | 0.04 | 0.577 | O 95% |
| 88 | 16.62 to 16.87 | 0.64 | 0.03 | 0.568 | O 95% |
| 89 | 16.87 to 17.21 | 0.67 | 0.05 | 0.558 | O 97% |
| 90 | 16.98 to 17.31 | 0.65 | 0.06 | 0.554 | O 97% |
| 91 | 17.04 to 17.45 | 0.63 | 0.03 | 0.550 | O 96% |
| 92 | 17.19 to 17.73 | 0.66 | 0.04 | 0.544 | O 96% |
| 93 | 18.15 to 18.34 | 0.87 | 0.02 | 0.514 | O 93% |
| 94 | 18.41 to 18.60 | 0.84 | 0.01 | 0.505 | O 93% |
| 95 | 18.58 to 19.38 | 0.80 | 0.02 | 0.493 | O 92% |
| 96 | 18.75 to 20.09 | 0.76 | 0.02 | 0.481 | O 92% |

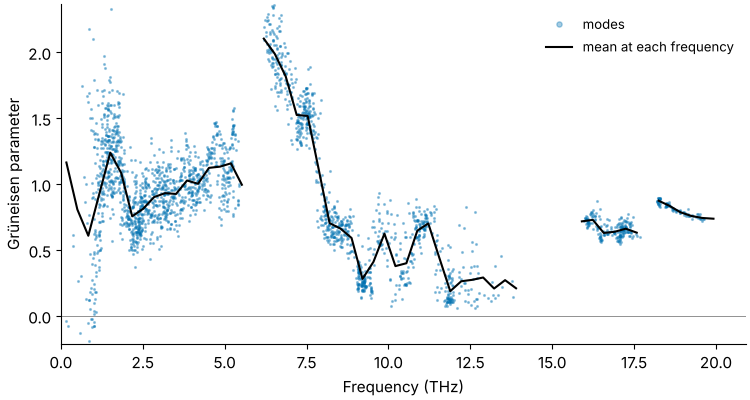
The volume Grüneisen parameters of 2,500 modes of S21 picked at random from the mesh, of which 11 lie outside the plot. A positive one softens as the crystal swells. Modes with a negative one hold 0.6% of the heat capacity at 300 K.

#### Expansion to first order

Warming at a fixed cell builds up a thermal pressure, positive in compression, whose slope with temperature is Σ c·γᵢ/V over the modes, where c is a mode's heat capacity. Letting the cell yield turns that into α = S·Σ c·γ/V. At 300 K, Cv = 2.6210 k per atom and V = 19.705 Å³ per atom, so Cv/V = 1.8364 MPa/K.

| Direction | γ, weighted by heat capacity | Thermal pressure's slope (MPa/K) | α (10⁻⁶/K) |
| --- | --- | --- | --- |
| xx | 1.175 | 2.157 | 8.64 |
| yy | 0.957 | 1.757 | 16.41 |
| zz | 0.692 | 1.271 | 11.80 |
| yz | 0.122 | 0.224 | 7.96 |
| xz | −0.099 | −0.181 | 2.93 |
| xy | −0.002 | −0.003 | 10.29 |

The first three add up to a volume coefficient of 36.9×10⁻⁶/K, and the shears are engineering strains. The tensor's principal values are 6.0, 9.9, 20.9×10⁻⁶/K. Zero-point motion alone swells the static cell by 0.48% in volume. The heat capacity at constant pressure adds T·V·α·C·α, which is 0.0273 k per atom at 300 K.

| T (K) | γ = αBV/Cv | α along a (10⁻⁶/K) | along b | along c | α volume | Volume over the static one (%) | Cp (J/(K mol of atoms)) |
| --- | --- | --- | --- | --- | --- | --- | --- |
| 30 | 0.955 | 0.40 | 5.24 | 5.29 | 9.00 | 0.485 | 4.209 |
| 40 | 0.933 | 0.83 | 6.88 | 7.12 | 12.49 | 0.496 | 5.985 |
| 50 | 0.921 | 1.32 | 8.21 | 8.55 | 15.49 | 0.510 | 7.525 |
| 75 | 0.902 | 2.63 | 10.98 | 10.97 | 21.60 | 0.557 | 10.712 |
| 100 | 0.879 | 3.83 | 13.13 | 12.31 | 26.04 | 0.617 | 13.265 |
| 125 | 0.854 | 4.86 | 14.70 | 13.01 | 29.17 | 0.686 | 15.318 |
| 150 | 0.831 | 5.73 | 15.83 | 13.35 | 31.40 | 0.762 | 16.965 |
| 200 | 0.795 | 7.07 | 17.23 | 13.56 | 34.22 | 0.926 | 19.360 |
| 250 | 0.771 | 8.00 | 18.00 | 13.55 | 35.84 | 1.102 | 20.943 |
| 300 | 0.756 | 8.64 | 18.45 | 13.48 | 36.85 | 1.284 | 22.019 |
| 350 | 0.745 | 9.10 | 18.74 | 13.42 | 37.52 | 1.470 | 22.776 |
| 400 | 0.738 | 9.43 | 18.94 | 13.36 | 37.98 | 1.659 | 23.327 |
| 450 | 0.732 | 9.67 | 19.07 | 13.32 | 38.31 | 1.849 | 23.743 |
| 500 | 0.729 | 9.85 | 19.17 | 13.28 | 38.55 | 2.042 | 24.066 |
| 600 | 0.723 | 10.10 | 19.30 | 13.23 | 38.88 | 2.429 | 24.536 |
| 700 | 0.720 | 10.26 | 19.38 | 13.19 | 39.08 | 2.819 | 24.866 |
| 800 | 0.718 | 10.36 | 19.43 | 13.17 | 39.22 | 3.210 | 25.117 |
| 900 | 0.716 | 10.43 | 19.47 | 13.15 | 39.31 | 3.603 | 25.320 |
| 1000 | 0.715 | 10.49 | 19.50 | 13.14 | 39.38 | 3.996 | 25.493 |

Under 30 K the mesh is too coarse for the few modes that count.

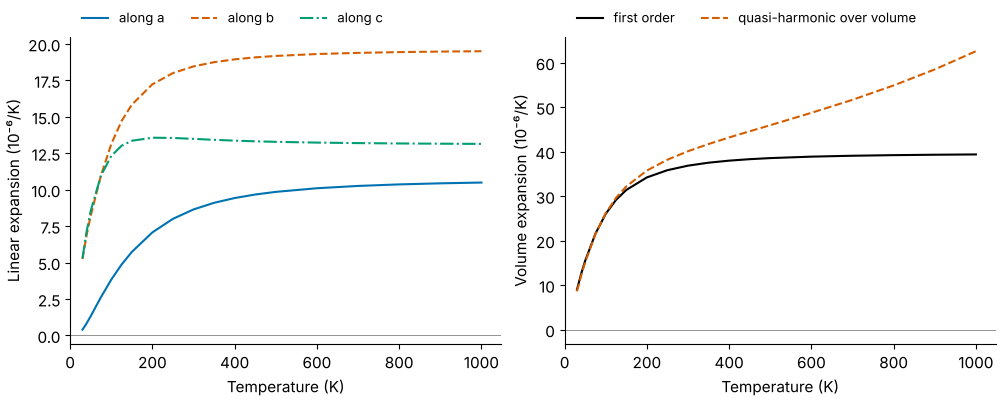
The coefficients of thermal expansion of S21, along the conventional cell's axes to first order (left) and of its volume (right). The quasi-harmonic curve ends where its least free energy leaves the volumes in the fit, or at 1,000 K.

#### The quasi-harmonic approximation over volume

At each of these volumes the cell's shape and the atoms were relaxed in the static potential, and the phonons were calculated again. Energies are in meV per atom, the static one being measured from the static minimum.

| Change (%) | Volume (Å³/atom) | Static energy | Static pressure (GPa) | Lowest mode (THz) | Mean (THz) | Phonons' free energy at 0 K | 300 K | 600 K | 900 K | In the fit |
| --- | --- | --- | --- | --- | --- | --- | --- | --- | --- | --- |
| −3.5 | 19.015 | 2.96 | 1.398 | 0.12 | 7.046 | 43.71 | −8.49 | −133.46 | −297.10 | yes |
| −2.0 | 19.311 | 0.95 | 0.783 | 0.11 | 7.002 | 43.44 | −9.23 | −134.86 | −299.19 | yes |
| −1.0 | 19.508 | 0.23 | 0.384 | 0.12 | 6.969 | 43.23 | −9.77 | −135.87 | −300.69 | yes |
| 0.0 | 19.705 | 0.00 | 0.000 | 0.11 | 6.935 | 43.02 | −10.33 | −136.95 | −302.28 | yes |
| 1.0 | 19.902 | 0.23 | −0.368 | 0.11 | 6.900 | 42.80 | −10.92 | −138.05 | −303.91 | yes |
| 2.0 | 20.099 | 0.90 | −0.720 | 0.12 | 6.864 | 42.58 | −11.51 | −139.17 | −305.58 | yes |
| 3.5 | 20.395 | 2.69 | −1.216 | 0.11 | 6.810 | 42.25 | −12.42 | −140.90 | −308.14 | yes |
| 5.0 | 20.690 | 5.36 | −1.671 | 0.10 | 6.755 | 41.91 | −13.40 | −142.75 | −310.89 | yes |
| 7.0 | 21.085 | 10.16 | −2.220 | 0.10 | 6.684 | 41.47 | −14.70 | −145.22 | −314.56 | yes |
| 9.5 | 21.577 | 17.92 | −2.806 | 0.08 | 6.599 | 40.93 | −16.44 | −148.57 | −319.54 | yes |

The static energy is fitted by a third-order Birch–Murnaghan curve, which gives the calculated pressures within 0.04 GPa, and the phonons' free energy by a parabola, which misses it at 300 K by at most 0.025 meV per atom. Their sum F is least at the equilibrium volume. There B = V·∂²F/∂V², α = (∂s/∂V)/B with s the entropy, and Cp = Cv + T·V·B·α².

| T (K) | Volume (Å³/atom) | B (GPa) | α volume (10⁻⁶/K) | The same to first order | Cp (J/(K mol of atoms)) |
| --- | --- | --- | --- | --- | --- |
| 0 | 19.7923 | 36.7 | 0.0 | 0.0 | 0.000 |
| 50 | 19.7993 | 36.6 | 15.1 | 15.5 | 7.554 |
| 75 | 19.8083 | 36.4 | 21.5 | 21.6 | 10.749 |
| 100 | 19.8198 | 36.2 | 26.2 | 26.0 | 13.301 |
| 125 | 19.8339 | 36.0 | 29.6 | 29.2 | 15.350 |
| 150 | 19.8493 | 35.8 | 32.2 | 31.4 | 16.992 |
| 200 | 19.8832 | 35.3 | 35.8 | 34.2 | 19.377 |
| 250 | 19.9197 | 34.8 | 38.2 | 35.8 | 20.950 |
| 300 | 19.9588 | 34.3 | 40.1 | 36.9 | 22.019 |
| 350 | 19.9998 | 33.7 | 41.7 | 37.5 | 22.772 |
| 400 | 20.0427 | 33.2 | 43.2 | 38.0 | 23.324 |
| 450 | 20.0862 | 32.6 | 44.6 | 38.3 | 23.742 |
| 500 | 20.1317 | 32.1 | 45.9 | 38.6 | 24.073 |
| 600 | 20.2278 | 30.9 | 48.7 | 38.9 | 24.570 |
| 700 | 20.3290 | 29.7 | 51.7 | 39.1 | 24.947 |
| 800 | 20.4378 | 28.5 | 54.9 | 39.2 | 25.268 |
| 900 | 20.5538 | 27.3 | 58.5 | 39.3 | 25.569 |
| 1000 | 20.6786 | 26.0 | 62.6 | 39.4 | 25.874 |

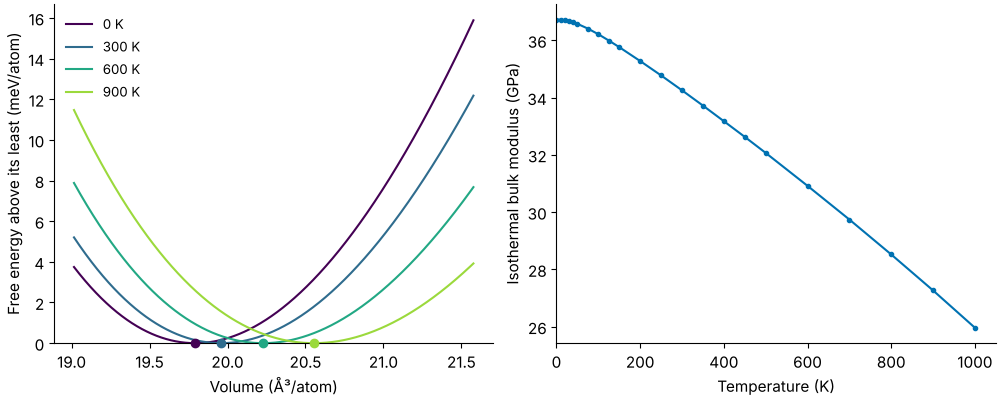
The fitted quasi-harmonic free energy of S21 against volume, each curve measured from its own lowest value, with a dot on each minimum that lies inside the range (left). The bulk modulus is the curvature at the minimum (right).

#### Error bars

The first-order calculation was repeated with a supercell of 960 atoms, a mesh of 6×6×4 and strains of ±1.0%. Its lowest mode is 0.20 THz. At 300 K the two runs give the following.

| Run | α along a (10⁻⁶/K) | along b | along c | α volume | γ = αBV/Cv | Static B (GPa) | Cp (J/(K mol of atoms)) | Entropy (J/(K mol of atoms)) |
| --- | --- | --- | --- | --- | --- | --- | --- | --- |
| Main | 8.64 | 18.45 | 13.48 | 36.85 | 0.76 | 37.65 | 22.02 | 31.92 |
| Repeated | 7.99 | 18.81 | 13.18 | 36.99 | 0.76 | 37.61 | 22.01 | 31.93 |

The fit over volume was repeated without an outer volume.

| Fit | B (GPa) | α volume (10⁻⁶/K) |
| --- | --- | --- |
| All volumes | 34.25 | 40.10 |
| Without the smallest | 34.66 | 39.81 |
| Without the largest | 34.20 | 40.17 |

| Value | Source | Arithmetic | Change |
| --- | --- | --- | --- |
| Volume expansion, first order (10⁻⁶/K) | supercell, mesh and strain | 36.99 − 36.85 | 0.14 |
| Volume expansion, first order (10⁻⁶/K) | the two theories | 40.10 − 36.85 | 3.25 |
| Volume expansion, quasi-harmonic over volume (10⁻⁶/K) | the two theories | 36.85 − 40.10 | −3.25 |
| Volume expansion, quasi-harmonic over volume (10⁻⁶/K) | the fit's range | 39.81 − 40.10 | −0.29 |
| Grüneisen parameter, αBV/Cv | supercell, mesh and strain | 0.76 − 0.76 | 0.00 |
| Grüneisen parameter, αBV/Cv | the two theories | 3.25 × 0.0205, which is BV/Cv in 10⁶ K | 0.07 |
| Cp (J/(K mol of atoms)) | supercell, mesh and strain | 22.01 − 22.02 | −0.01 |
| Cp (J/(K mol of atoms)) | the expansion's bar | 2 × 3.25/36.85 × 0.23, which is Cp − Cv | 0.04 |
| Vibrational entropy (J/(K mol of atoms)) | supercell, mesh and strain | 31.93 − 31.92 | 0.01 |
| Static bulk modulus (GPa) | supercell, mesh and strain | 37.61 − 37.65 | −0.04 |
| Bulk modulus, quasi-harmonic over volume (GPa) | the fit's range | 34.66 − 34.25 | 0.41 |

A value's bar is the root of the sum of the squares of its changes, and at least one in the last place that is printed.

### The polymorph's values

| At 300 K | Value | Error bar | The bar covers |
| --- | --- | --- | --- |
| Volume expansion, first order (10⁻⁶/K) | 36.9 | ±3.3 | supercell, mesh and strain; the two theories |
| Volume expansion, quasi-harmonic over volume (10⁻⁶/K) | 40.1 | ±3.3 | the two theories; the fit's range |
| Grüneisen parameter, αBV/Cv | 0.76 | ±0.07 | supercell, mesh and strain; the two theories |
| Cp (J/(K mol of atoms)) | 22.02 | ±0.04 | supercell, mesh and strain; the expansion's bar |
| Vibrational entropy (J/(K mol of atoms)) | 31.92 | ±0.01 | supercell, mesh and strain |
| Static bulk modulus (GPa) | 37.6 | ±0.1 | supercell, mesh and strain |
| Bulk modulus, quasi-harmonic over volume (GPa) | 34.3 | ±0.4 | the fit's range |
| Cp (J/(g K)) | 0.253 | ±0.001 | supercell, mesh and strain; the expansion's bar |
| Debye temperature of the hot limit, from the mean square frequency (K) | 534 | not calculated | nothing |

The linear expansion of S21 at 300 K, to first order and in 10⁻⁶/K, is:

| Run | Along a | Along b | Along c | Least principal value | Middle | Greatest |
| --- | --- | --- | --- | --- | --- | --- |
| Main | 8.6 | 18.5 | 13.5 | 6.0 | 9.9 | 20.9 |
| Repeated with other settings | 8.0 | 18.8 | 13.2 | 5.3 | 12.0 | 19.7 |

No bar covers anharmonicity beyond the quasi-harmonic level or the functional's error. No separate long-range electric term is added to the phonons, so the splitting of longitudinal from transverse optical modes is missing at Γ and rough near it. Values above room temperature assume that the phase survives.

## Powder patterns and thermal motion of polymorph S21

DFT here is VASP in r²SCAN+rVV10.

The phonons here are calculated in the learned interatomic potential that was used for the structure search.

A powder pattern is how a laboratory would recognise the phase. The lines' places follow from the cell by Bragg's law, λ = 2d sin θ, and their strengths from the structure factor F = Σ f·exp(−2π² g·U·g)·exp(2πi g·r), summed over the atoms. Here g is the reciprocal vector of length 1/d, r an atom's place, U its tensor of mean square displacements, and f its scattering strength. For X-rays f starts at the atomic number and falls with sin θ/λ, and for neutrons it's a fixed length, which doesn't grow with the atomic number. Both come from standard tables for neutral, natural atoms. The wavelength is set to λ = 1.5406 Å (copper Kα₁) throughout.

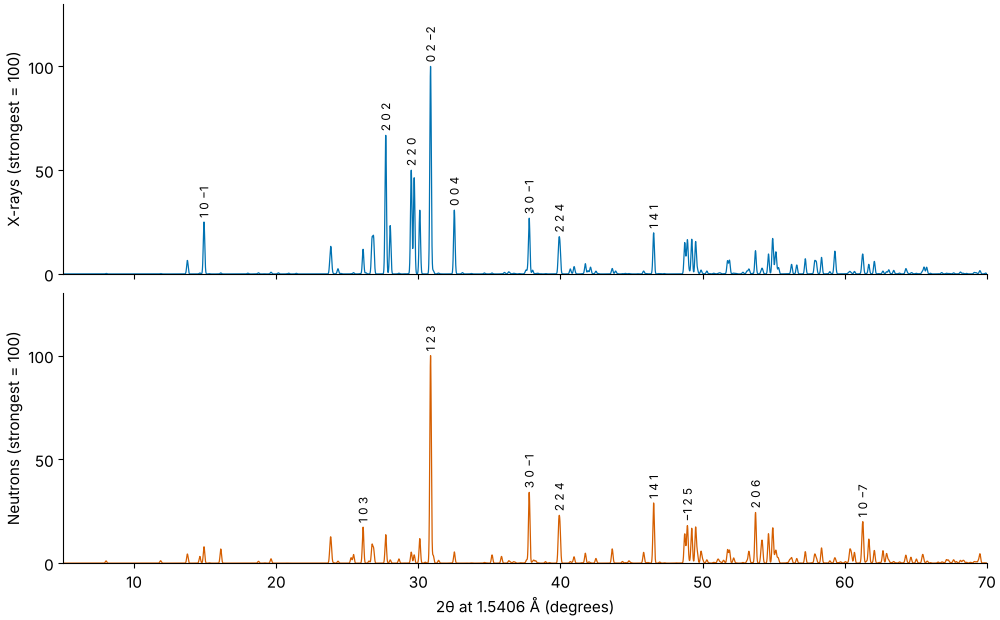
The calculated powder pattern of S21, for X-rays (top) and neutrons (bottom). Lines are given a full width of 0.12°, and some strong peaks are labelled, in the conventional cell of S21, by the reflection that adds the most at their top.

### Polymorph S21

DFT's static cell, in P1, has a = 7.710, b = 7.748 and c = 11.168 Å, with α = 80.2°, β = 82.7° and γ = 75.2°. The thermal strain comes from the learned potential's phonons in twelve strained cells. To first order it is the elastic compliance times Σ E·γ/V, where E is a mode's energy with its zero-point part, γ its Grüneisen tensor and V the volume. At 300 K that gives 0.40%, 0.62% and 0.38% along a, b and c. The cell then has a = 7.740, b = 7.797 and c = 11.210 Å, with α = 80.1°, β = 82.7° and γ = 75.0°, which is 1.3% larger in volume. The fractional coordinates are left as DFT's.

#### Thermal motion

An atom of mass m has U = Σ E·e·e*/(m·ω²), averaged over the mesh's wave vectors and summed over the branches, where E is a mode's energy with its zero-point part and e the atom's part of its eigenvector. These come from the learned potential's harmonic phonons, on a mesh of 10×10×6. A finite mesh misses a little of the longest waves' motion. At 300 K the distinct sites have the following, in Å², with B = 8π²U for the mean.

| Element and Wyckoff letter | x | y | z | Least U | Middle | Greatest | Mean U | B |
| --- | --- | --- | --- | --- | --- | --- | --- | --- |
| O a | 0.9990 | 0.3091 | 0.9988 | 0.0090 | 0.0138 | 0.0234 | 0.0154 | 1.21 |
| O a | 0.1742 | 0.5908 | 0.4414 | 0.0082 | 0.0124 | 0.0156 | 0.0120 | 0.95 |
| O a | 0.4968 | 0.1884 | 0.5086 | 0.0091 | 0.0121 | 0.0215 | 0.0142 | 1.12 |
| O a | 0.3252 | 0.9091 | 0.0673 | 0.0085 | 0.0142 | 0.0178 | 0.0135 | 1.07 |
| O a | 0.6518 | 0.6009 | 0.9558 | 0.0076 | 0.0132 | 0.0165 | 0.0124 | 0.98 |
| O a | 0.8287 | 0.0117 | 0.2357 | 0.0095 | 0.0136 | 0.0148 | 0.0126 | 1.00 |
| O a | 0.8524 | 0.8962 | 0.5490 | 0.0073 | 0.0120 | 0.0152 | 0.0115 | 0.91 |
| O a | 0.6701 | 0.4873 | 0.2712 | 0.0093 | 0.0137 | 0.0151 | 0.0127 | 1.00 |
| O a | 0.4949 | 0.8123 | 0.4981 | 0.0089 | 0.0125 | 0.0261 | 0.0158 | 1.25 |
| O a | 0.6779 | 0.0986 | 0.9384 | 0.0085 | 0.0137 | 0.0167 | 0.0130 | 1.02 |
| O a | 0.0004 | 0.6829 | 0.0111 | 0.0089 | 0.0145 | 0.0305 | 0.0180 | 1.42 |
| O a | 0.8318 | 0.3990 | 0.5666 | 0.0082 | 0.0130 | 0.0160 | 0.0124 | 0.98 |
| O a | 0.1455 | 0.1090 | 0.4497 | 0.0073 | 0.0124 | 0.0150 | 0.0116 | 0.91 |
| O a | 0.3226 | 0.4913 | 0.7188 | 0.0094 | 0.0148 | 0.0161 | 0.0135 | 1.06 |
| O a | 0.3570 | 0.3877 | 0.0529 | 0.0075 | 0.0131 | 0.0165 | 0.0124 | 0.98 |
| O a | 0.1623 | 0.0222 | 0.7525 | 0.0095 | 0.0140 | 0.0149 | 0.0128 | 1.01 |
| Sr a | 0.1694 | 0.8134 | 0.5840 | 0.0074 | 0.0092 | 0.0125 | 0.0097 | 0.77 |
| Sr a | 0.1621 | 0.3118 | 0.5910 | 0.0085 | 0.0092 | 0.0114 | 0.0097 | 0.77 |
| Sr a | 0.8281 | 0.1883 | 0.4153 | 0.0076 | 0.0084 | 0.0117 | 0.0092 | 0.73 |
| Sr a | 0.6736 | 0.3096 | 0.0906 | 0.0076 | 0.0088 | 0.0121 | 0.0095 | 0.75 |
| Ba a | 0.8405 | 0.6836 | 0.4006 | 0.0084 | 0.0094 | 0.0123 | 0.0100 | 0.79 |
| Ba a | 0.6623 | 0.8152 | 0.1043 | 0.0087 | 0.0101 | 0.0131 | 0.0106 | 0.84 |
| Ba a | 0.3289 | 0.6930 | 0.9052 | 0.0078 | 0.0094 | 0.0131 | 0.0101 | 0.80 |
| Ba a | 0.3407 | 0.1876 | 0.8964 | 0.0088 | 0.0096 | 0.0119 | 0.0101 | 0.80 |
| Hg a | 0.5783 | 0.4454 | 0.6428 | 0.0077 | 0.0129 | 0.0139 | 0.0115 | 0.91 |
| Hg a | 0.9173 | 0.0617 | 0.8440 | 0.0078 | 0.0133 | 0.0147 | 0.0119 | 0.94 |
| Hg a | 0.0786 | 0.9589 | 0.1516 | 0.0079 | 0.0130 | 0.0146 | 0.0118 | 0.93 |
| Hg a | 0.4202 | 0.5409 | 0.3551 | 0.0077 | 0.0125 | 0.0140 | 0.0114 | 0.90 |
| Pb a | 0.5897 | 0.9350 | 0.6397 | 0.0081 | 0.0126 | 0.0176 | 0.0128 | 1.01 |
| Pb a | 0.9130 | 0.5610 | 0.8649 | 0.0085 | 0.0138 | 0.0223 | 0.0149 | 1.17 |
| Pb a | 0.0934 | 0.4294 | 0.1427 | 0.0085 | 0.0131 | 0.0208 | 0.0141 | 1.12 |
| Pb a | 0.4100 | 0.0648 | 0.3627 | 0.0080 | 0.0127 | 0.0187 | 0.0131 | 1.04 |

| T (K) | Mean U of O | Mean U of Sr | Mean U of Ba | Mean U of Hg | Mean U of Pb |
| --- | --- | --- | --- | --- | --- |
| 0 | 0.0039 | 0.0017 | 0.0014 | 0.0014 | 0.0014 |
| 100 | 0.0061 | 0.0036 | 0.0037 | 0.0041 | 0.0047 |
| 200 | 0.0095 | 0.0065 | 0.0069 | 0.0078 | 0.0092 |
| 300 | 0.0134 | 0.0095 | 0.0102 | 0.0117 | 0.0137 |
| 400 | 0.0174 | 0.0126 | 0.0136 | 0.0155 | 0.0183 |
| 600 | 0.0255 | 0.0188 | 0.0203 | 0.0232 | 0.0273 |
| 900 | 0.0380 | 0.0282 | 0.0304 | 0.0348 | 0.0410 |

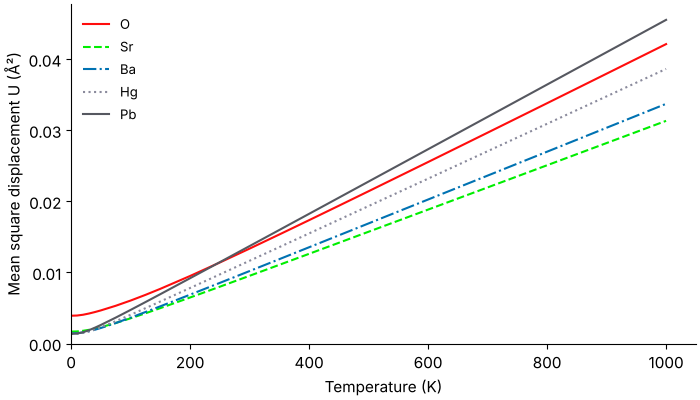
The harmonic mean square displacement along one direction in S21, averaged over directions and over each element's atoms. What remains at 0 K is zero-point motion.

#### The strongest X-ray line, worked through

For 2 0 2, d = 3.2169 Å, so 2θ = 27.71° and sin θ/λ = 0.1554 per Å. Each element's sum is over its atoms in the calculated cell of 32, and holds their phases and thermal factors.

| Element | f (electrons) | Sum, real part | Imaginary part |
| --- | --- | --- | --- |
| O | 6.38 | 8.614 | −0.118 |
| Sr | 31.92 | −3.918 | −0.174 |
| Ba | 47.49 | −3.875 | 0.260 |
| Hg | 71.76 | −3.758 | 0.143 |
| Pb | 73.18 | −3.763 | −0.190 |

Adding f times each sum gives |F| = 799.2 electrons. The line's strength is |F|² times the number of equivalent reflections, 2, times the Lorentz and polarisation factor (1 + cos²2θ)/(sin²θ·cos θ) = 32.0. Neutrons have the same form without the factor 1 + cos²2θ.

#### Lines

From 2θ = 3.1° to 70°, 162 distinct reflections reach 1% of the strongest for X-rays or for neutrons. These are the 150 strongest. Reflections that overlap are listed apart.

| h k l | d (Å) | 2θ (°) | Equivalents | X-ray F (electrons) | X-ray strength (strongest = 100) | Neutron F (fm) | Neutron strength (strongest = 100) |
| --- | --- | --- | --- | --- | --- | --- | --- |
| 0 0 1 | 10.9999 | 8.03 | 2 | 14.1 | 0.4 | 6.6 | 2.2 |
| 0 1 0 | 7.4516 | 11.87 | 2 | 6.8 | 0.0 | 9.9 | 2.3 |
| 1 0 1 | 6.4337 | 13.75 | 2 | 121.0 | 9.8 | 23.0 | 9.2 |
| 1 1 0 | 6.0504 | 14.63 | 2 | 35.0 | 0.7 | 21.0 | 6.8 |
| 1 0 −1 | 5.9323 | 14.92 | 2 | 257.5 | 37.5 | 33.4 | 16.5 |
| 0 0 2 | 5.4999 | 16.10 | 2 | 38.8 | 0.7 | 33.5 | 14.2 |
| 1 −1 0 | 4.7273 | 18.76 | 2 | 47.8 | 0.8 | 14.0 | 1.9 |
| 1 1 2 | 4.5173 | 19.64 | 2 | 62.1 | 1.2 | 22.5 | 4.4 |
| 1 2 1 | 3.7358 | 23.80 | 2 | 217.0 | 10.2 | 48.2 | 13.8 |
| 1 1 −2 | 3.7334 | 23.81 | 2 | 29.1 | 0.2 | 19.8 | 2.3 |
| 0 2 0 | 3.7258 | 23.86 | 2 | 227.0 | 11.1 | 51.1 | 15.4 |
| 2 0 0 | 3.7244 | 23.87 | 2 | 118.3 | 3.0 | 10.4 | 0.6 |
| −1 1 2 | 3.6527 | 24.35 | 2 | 133.9 | 3.7 | 18.7 | 2.0 |
| 1 −1 2 | 3.5210 | 25.27 | 2 | 33.9 | 0.2 | 32.1 | 5.4 |
| 0 1 3 | 3.4981 | 25.44 | 2 | 70.1 | 0.9 | 40.8 | 8.7 |
| 1 0 3 | 3.4096 | 26.11 | 2 | 316.5 | 17.8 | 85.3 | 36.1 |
| 2 1 −1 | 3.3568 | 26.53 | 2 | 11.1 | 0.0 | 20.9 | 2.1 |
| 1 2 −1 | 3.3308 | 26.74 | 2 | 374.6 | 23.7 | 60.8 | 17.5 |
| 0 2 2 | 3.3173 | 26.85 | 2 | 385.9 | 24.9 | 54.4 | 13.9 |
| 2 0 2 | 3.2169 | 27.71 | 2 | 799.2 | 100.0 | 80.3 | 28.5 |
| 1 0 −3 | 3.1816 | 28.02 | 2 | 477.8 | 34.9 | 27.3 | 3.2 |
| 0 1 −3 | 3.1150 | 28.63 | 2 | 60.5 | 0.5 | 31.9 | 4.2 |
| 2 2 0 | 3.0252 | 29.50 | 2 | 739.2 | 74.8 | 53.0 | 11.0 |
| −1 2 1 | 3.0046 | 29.71 | 2 | 717.0 | 69.4 | 46.3 | 8.3 |
| 2 0 −2 | 2.9661 | 30.10 | 2 | 592.0 | 46.0 | 80.6 | 24.6 |
| 1 2 3 | 2.8954 | 30.86 | 2 | 762.8 | 72.4 | 166.4 | 100.0 |
| 0 2 −2 | 2.8949 | 30.86 | 2 | 777.1 | 75.1 | 165.8 | 99.2 |
| 2 2 2 | 2.8917 | 30.90 | 2 | 159.0 | 3.1 | 57.7 | 12.0 |
| 1 −2 1 | 2.8779 | 31.05 | 2 | 139.8 | 2.4 | 46.4 | 7.7 |
| 2 1 3 | 2.8443 | 31.43 | 2 | 42.6 | 0.2 | 27.6 | 2.6 |
| 0 0 4 | 2.7500 | 32.53 | 2 | 644.2 | 46.0 | 58.6 | 11.2 |
| 1 3 0 | 2.5485 | 35.19 | 2 | 80.7 | 0.6 | 42.9 | 5.2 |
| 3 1 0 | 2.5477 | 35.20 | 2 | 26.5 | 0.1 | 32.9 | 3.1 |
| 0 3 1 | 2.5025 | 35.85 | 2 | 27.4 | 0.1 | 49.4 | 6.7 |
| 3 0 1 | 2.4687 | 36.36 | 2 | 129.3 | 1.5 | 29.2 | 2.3 |
| −1 2 3 | 2.4476 | 36.69 | 2 | 49.3 | 0.2 | 21.6 | 1.2 |
| 1 2 −3 | 2.3923 | 37.57 | 2 | 179.4 | 2.6 | 9.1 | 0.2 |
| 2 3 1 | 2.3889 | 37.62 | 2 | 5.3 | 0.0 | 34.6 | 3.0 |
| 0 2 4 | 2.3849 | 37.69 | 2 | 168.6 | 2.3 | 10.4 | 0.3 |
| 3 2 1 | 2.3788 | 37.79 | 2 | 161.7 | 2.1 | 17.7 | 0.8 |
| 3 0 −1 | 2.3779 | 37.80 | 2 | 689.6 | 38.0 | 168.3 | 70.3 |
| 2 −2 0 | 2.3637 | 38.04 | 2 | 184.9 | 2.7 | 23.1 | 1.3 |
| 2 −1 3 | 2.3583 | 38.13 | 2 | 24.5 | 0.0 | 33.4 | 2.7 |
| 0 3 −1 | 2.3504 | 38.26 | 2 | 63.9 | 0.3 | 30.7 | 2.3 |
| 2 0 4 | 2.3107 | 38.95 | 2 | 56.2 | 0.2 | 25.6 | 1.5 |
| 2 2 4 | 2.2586 | 39.88 | 2 | 528.2 | 19.8 | 124.9 | 35.1 |
| 1 −2 3 | 2.2540 | 39.97 | 2 | 509.2 | 18.3 | 121.0 | 32.8 |
| 3 2 −1 | 2.2156 | 40.69 | 2 | 227.2 | 3.5 | 26.4 | 1.5 |
| 1 −3 0 | 2.2019 | 40.95 | 2 | 134.6 | 1.2 | 41.3 | 3.7 |
| −2 2 2 | 2.2015 | 40.96 | 2 | 220.9 | 3.3 | 32.2 | 2.2 |
| 1 0 5 | 2.1617 | 41.75 | 2 | 339.7 | 7.4 | 69.3 | 10.0 |
| 3 2 3 | 2.1525 | 41.94 | 2 | 188.3 | 2.3 | 1.7 | 0.0 |
| 0 3 −2 | 2.1492 | 42.00 | 2 | 38.9 | 0.1 | 24.2 | 1.2 |
| 3 0 3 | 2.1446 | 42.10 | 2 | 211.5 | 2.8 | 7.1 | 0.1 |
| 2 −2 2 | 2.1429 | 42.13 | 2 | 186.3 | 2.2 | 6.2 | 0.1 |
| 2 0 −4 | 2.1255 | 42.50 | 2 | 180.1 | 2.0 | 48.1 | 4.6 |
| 0 2 −4 | 2.0729 | 43.63 | 2 | 195.3 | 2.2 | 64.0 | 7.9 |
| 1 2 5 | 2.0715 | 43.66 | 2 | 180.9 | 1.9 | 60.7 | 7.1 |
| 1 0 −5 | 2.0616 | 43.88 | 2 | 187.4 | 2.0 | 8.8 | 0.1 |
| 2 1 5 | 2.0403 | 44.36 | 2 | 67.2 | 0.3 | 29.9 | 1.7 |
| −3 1 2 | 2.0200 | 44.83 | 2 | 47.5 | 0.1 | 26.4 | 1.3 |
| 3 0 −3 | 1.9774 | 45.85 | 2 | 197.7 | 2.0 | 78.0 | 10.7 |
| 1 4 1 | 1.9491 | 46.56 | 2 | 768.9 | 29.7 | 187.5 | 60.4 |
| 2 2 −4 | 1.8667 | 48.74 | 2 | 696.6 | 21.9 | 134.6 | 28.8 |
| 4 0 0 | 1.8622 | 48.87 | 2 | 399.9 | 7.2 | 79.6 | 10.0 |
| −1 2 5 | 1.8596 | 48.94 | 2 | 694.9 | 21.6 | 145.9 | 33.6 |
| 2 4 0 | 1.8553 | 49.06 | 2 | 184.2 | 1.5 | 16.6 | 0.4 |
| 4 1 −1 | 1.8511 | 49.18 | 2 | 66.1 | 0.2 | 47.2 | 3.5 |
| 4 2 2 | 1.8491 | 49.24 | 2 | 736.5 | 24.0 | 145.5 | 33.0 |
| 3 −2 1 | 1.8395 | 49.51 | 2 | 728.0 | 23.1 | 150.7 | 35.1 |
| 3 2 −3 | 1.8355 | 49.63 | 2 | 272.1 | 3.2 | 80.1 | 9.9 |
| −2 2 4 | 1.8263 | 49.89 | 2 | 254.8 | 2.8 | 87.6 | 11.7 |
| 2 3 −3 | 1.8226 | 50.00 | 2 | 34.6 | 0.1 | 40.4 | 2.5 |
| 4 0 2 | 1.8125 | 50.30 | 2 | 186.3 | 1.5 | 46.5 | 3.3 |
| 3 3 −2 | 1.7874 | 51.06 | 2 | 53.4 | 0.1 | 43.0 | 2.7 |
| 2 3 5 | 1.7849 | 51.13 | 2 | 97.2 | 0.4 | 41.9 | 2.6 |
| −2 1 5 | 1.7743 | 51.46 | 2 | 21.8 | 0.0 | 38.2 | 2.1 |
| 3 2 5 | 1.7648 | 51.76 | 2 | 486.0 | 9.3 | 95.6 | 13.1 |
| 2 −2 4 | 1.7605 | 51.89 | 2 | 497.6 | 9.7 | 94.3 | 12.7 |
| 3 1 −4 | 1.7512 | 52.19 | 2 | 83.9 | 0.3 | 56.9 | 4.6 |
| 3 0 5 | 1.7229 | 53.12 | 2 | 197.3 | 1.4 | 31.3 | 1.4 |
| 4 0 −2 | 1.7189 | 53.25 | 2 | 225.1 | 1.9 | 70.3 | 6.8 |
| 2 2 6 | 1.7186 | 53.26 | 2 | 154.0 | 0.9 | 42.3 | 2.5 |
| 1 −2 5 | 1.7174 | 53.30 | 2 | 165.2 | 1.0 | 50.6 | 3.5 |
| 2 0 6 | 1.7048 | 53.72 | 2 | 679.0 | 16.7 | 188.6 | 48.1 |
| 4 −1 1 | 1.7036 | 53.76 | 2 | 42.8 | 0.1 | 51.1 | 3.5 |
| 2 4 4 | 1.6932 | 54.12 | 2 | 225.1 | 1.8 | 87.5 | 10.2 |
| 0 4 −2 | 1.6911 | 54.19 | 2 | 243.6 | 2.1 | 96.9 | 12.5 |
| −3 1 4 | 1.6905 | 54.21 | 2 | 198.3 | 1.4 | 71.9 | 6.9 |
| 4 2 −2 | 1.6784 | 54.64 | 2 | 639.8 | 14.3 | 147.7 | 28.7 |
| 3 4 3 | 1.6706 | 54.92 | 2 | 631.9 | 13.8 | 99.8 | 13.0 |
| −3 2 3 | 1.6696 | 54.95 | 2 | 621.7 | 13.3 | 134.0 | 23.4 |
| 4 2 4 | 1.6657 | 55.09 | 2 | 26.6 | 0.0 | 46.4 | 2.8 |
| 2 4 −2 | 1.6654 | 55.10 | 2 | 411.0 | 5.8 | 51.8 | 3.5 |
| 1 −4 1 | 1.6634 | 55.17 | 2 | 625.8 | 13.4 | 89.0 | 10.3 |
| 4 3 3 | 1.6605 | 55.28 | 2 | 45.9 | 0.1 | 40.8 | 2.2 |
| 3 −2 3 | 1.6595 | 55.31 | 2 | 29.5 | 0.0 | 39.8 | 2.0 |
| 0 4 4 | 1.6587 | 55.34 | 2 | 364.4 | 4.5 | 39.5 | 2.0 |
| 4 3 −1 | 1.6367 | 56.15 | 2 | 47.6 | 0.1 | 46.3 | 2.7 |
| 3 4 −1 | 1.6338 | 56.26 | 2 | 427.2 | 6.0 | 44.2 | 2.5 |
| 1 3 6 | 1.6336 | 56.27 | 2 | 169.4 | 0.9 | 46.0 | 2.7 |
| −1 4 3 | 1.6241 | 56.63 | 2 | 448.2 | 6.5 | 61.0 | 4.6 |
| 4 0 4 | 1.6084 | 57.23 | 2 | 591.2 | 11.0 | 97.1 | 11.5 |
| 1 4 −3 | 1.5916 | 57.89 | 2 | 518.4 | 8.2 | 82.1 | 8.1 |
| 1 4 5 | 1.5888 | 58.00 | 2 | 512.2 | 8.0 | 64.9 | 5.0 |
| 3 0 −5 | 1.5797 | 58.37 | 2 | 629.0 | 11.9 | 112.1 | 14.9 |
| 1 0 7 | 1.5654 | 58.96 | 2 | 235.7 | 1.6 | 44.1 | 2.3 |
| 0 2 −6 | 1.5575 | 59.28 | 2 | 576.9 | 9.6 | 52.4 | 3.2 |
| 1 2 7 | 1.5562 | 59.34 | 2 | 559.7 | 9.1 | 41.7 | 2.0 |
| 0 3 −5 | 1.5393 | 60.06 | 2 | 47.1 | 0.1 | 35.1 | 1.4 |
| 5 2 1 | 1.5322 | 60.36 | 2 | 240.1 | 1.6 | 104.5 | 12.3 |
| −3 3 2 | 1.5299 | 60.46 | 2 | 155.7 | 0.7 | 92.0 | 9.5 |
| 5 1 2 | 1.5256 | 60.65 | 2 | 31.6 | 0.0 | 38.4 | 1.7 |
| 4 −2 0 | 1.5248 | 60.69 | 2 | 219.9 | 1.3 | 91.8 | 9.4 |
| 4 4 0 | 1.5126 | 61.23 | 2 | 532.6 | 7.6 | 130.2 | 18.7 |
| 1 0 −7 | 1.5112 | 61.29 | 2 | 601.9 | 9.7 | 167.7 | 31.0 |
| 3 3 6 | 1.5058 | 61.54 | 2 | 69.4 | 0.1 | 40.6 | 1.8 |
| −2 4 2 | 1.5023 | 61.69 | 2 | 498.9 | 6.6 | 139.3 | 21.2 |
| 2 5 3 | 1.5017 | 61.72 | 2 | 112.6 | 0.3 | 54.1 | 3.2 |
| 5 0 1 | 1.4937 | 62.09 | 2 | 581.7 | 8.8 | 106.2 | 12.2 |
| 3 2 −5 | 1.4808 | 62.69 | 2 | 270.1 | 1.9 | 102.8 | 11.3 |
| −2 2 6 | 1.4754 | 62.95 | 2 | 244.0 | 1.5 | 93.4 | 9.2 |
| −2 3 5 | 1.4728 | 63.07 | 2 | 104.8 | 0.3 | 41.7 | 1.8 |
| 5 2 −1 | 1.4721 | 63.10 | 2 | 329.7 | 2.7 | 36.9 | 1.4 |
| −4 2 2 | 1.4649 | 63.45 | 2 | 302.1 | 2.3 | 30.6 | 1.0 |
| 2 4 6 | 1.4477 | 64.29 | 2 | 240.4 | 1.4 | 46.2 | 2.2 |
| 1 5 4 | 1.4475 | 64.30 | 2 | 115.6 | 0.3 | 56.5 | 3.3 |
| 0 4 −4 | 1.4475 | 64.30 | 2 | 269.6 | 1.8 | 41.5 | 1.8 |
| 5 3 0 | 1.4405 | 64.65 | 2 | 3.2 | 0.0 | 34.1 | 1.2 |
| 3 4 −3 | 1.4404 | 64.66 | 2 | 146.8 | 0.5 | 56.4 | 3.2 |
| −1 4 5 | 1.4327 | 65.05 | 2 | 136.2 | 0.4 | 62.3 | 3.9 |
| 3 2 7 | 1.4250 | 65.44 | 2 | 187.4 | 0.8 | 42.3 | 1.8 |
| 5 0 3 | 1.4242 | 65.49 | 2 | 123.3 | 0.4 | 73.0 | 5.3 |
| 2 −2 6 | 1.4233 | 65.53 | 2 | 205.3 | 1.0 | 54.2 | 2.9 |
| 4 2 6 | 1.4221 | 65.59 | 2 | 433.6 | 4.4 | 28.5 | 0.8 |
| 3 −2 5 | 1.4188 | 65.77 | 2 | 422.2 | 4.1 | 28.3 | 0.8 |
| 1 5 −2 | 1.4177 | 65.82 | 2 | 44.1 | 0.0 | 36.7 | 1.3 |
| 4 4 −2 | 1.3926 | 67.16 | 2 | 154.1 | 0.5 | 60.0 | 3.5 |
| −2 1 7 | 1.3902 | 67.30 | 2 | 106.0 | 0.2 | 44.6 | 1.9 |
| −2 4 4 | 1.3837 | 67.66 | 2 | 119.0 | 0.3 | 42.1 | 1.7 |
| 3 0 7 | 1.3835 | 67.67 | 2 | 136.9 | 0.4 | 34.7 | 1.2 |
| 2 −3 5 | 1.3799 | 67.86 | 2 | 44.6 | 0.0 | 40.1 | 1.5 |
| 5 3 4 | 1.3750 | 68.14 | 2 | 67.3 | 0.1 | 42.0 | 1.7 |
| 0 0 8 | 1.3750 | 68.14 | 2 | 237.0 | 1.2 | 33.3 | 1.0 |
| 5 −1 2 | 1.3723 | 68.30 | 2 | 105.9 | 0.2 | 45.9 | 2.0 |
| 2 1 −7 | 1.3706 | 68.39 | 2 | 54.4 | 0.1 | 47.6 | 2.1 |
| 1 2 −7 | 1.3580 | 69.12 | 2 | 225.2 | 1.1 | 41.0 | 1.6 |
| 0 2 8 | 1.3557 | 69.25 | 2 | 204.8 | 0.9 | 37.9 | 1.3 |
| 4 5 1 | 1.3530 | 69.41 | 2 | 75.2 | 0.1 | 50.0 | 2.3 |
| 5 4 1 | 1.3511 | 69.52 | 2 | 325.1 | 2.2 | 97.3 | 8.7 |

### Limits

Texture, absorption, anomalous scattering and diffuse scattering are left out. Neutrons are strongly absorbed by natural Hg, and that absorption is left out. No separate long-range electric term is added to the phonons, so the splitting of longitudinal from transverse optical modes is missing at Γ and rough near it.

## Local structure and the atoms' vibrations of polymorph S21

The phonons here are calculated in the learned interatomic potential that was used for the structure search.

Total scattering and X-ray absorption fine structure see distances between atoms, blurred by vibration. Neighbours tend to move together, so the blur is less than their separate motions would give. For two atoms joined by the unit vector d, the mean square relative displacement is σ² = d·U₁·d + d·U₂·d − 2⟨(d·u₁)(d·u₂)⟩, where U is an atom's own mean square displacement and the last term is summed over all the phonons with their phases.

### Polymorph S21

The phonons are the learned potential's, from a supercell of 2240 atoms and a mesh of 10×10×6 wave vectors. Distances are those of its static structure, with no thermal expansion.

#### Near contacts

Each row is a set of contacts that symmetry makes equal, in the first shell of its two elements. Two elements are listed if their shortest distance is within 1.25 times the larger of their nearest-neighbour distances. A shell ends at the widest gap in their distances that begins within 1.35 times the shortest. σ² is in Å². The last column is the share of the two atoms' separate motion at 300 K that their moving together removes.

| Pair | Length (Å) | In the primitive cell | σ² at 20 K | σ² at 100 K | σ² at 200 K | σ² at 300 K | σ² at 450 K | σ² at 600 K | Correlation |
| --- | --- | --- | --- | --- | --- | --- | --- | --- | --- |
| Sr–O | 2.425 | 1 | 0.0034 | 0.0037 | 0.0048 | 0.0062 | 0.0085 | 0.0110 | 59% |
| Sr–O | 2.428 | 1 | 0.0034 | 0.0037 | 0.0048 | 0.0062 | 0.0086 | 0.0111 | 59% |
| Sr–O | 2.430 | 1 | 0.0035 | 0.0038 | 0.0049 | 0.0063 | 0.0087 | 0.0113 | 59% |
| Sr–O | 2.442 | 1 | 0.0042 | 0.0045 | 0.0058 | 0.0076 | 0.0105 | 0.0137 | 67% |
| Sr–O | 2.466 | 1 | 0.0044 | 0.0047 | 0.0060 | 0.0079 | 0.0111 | 0.0144 | 66% |
| Sr–O | 2.468 | 1 | 0.0044 | 0.0047 | 0.0062 | 0.0081 | 0.0114 | 0.0149 | 67% |
| Sr–O | 2.487 | 1 | 0.0046 | 0.0050 | 0.0066 | 0.0088 | 0.0124 | 0.0162 | 64% |
| Sr–O | 2.493 | 1 | 0.0038 | 0.0045 | 0.0062 | 0.0084 | 0.0118 | 0.0154 | 53% |
| Sr–O | 2.500 | 1 | 0.0046 | 0.0050 | 0.0066 | 0.0088 | 0.0124 | 0.0161 | 62% |
| Sr–O | 2.517 | 1 | 0.0047 | 0.0051 | 0.0069 | 0.0093 | 0.0131 | 0.0171 | 60% |
| Sr–O | 2.531 | 1 | 0.0048 | 0.0053 | 0.0073 | 0.0098 | 0.0139 | 0.0182 | 58% |
| Sr–O | 2.533 | 1 | 0.0048 | 0.0053 | 0.0072 | 0.0097 | 0.0138 | 0.0180 | 57% |
| Sr–O | 2.569 | 1 | 0.0046 | 0.0052 | 0.0071 | 0.0096 | 0.0136 | 0.0177 | 53% |
| Sr–O | 2.581 | 1 | 0.0047 | 0.0054 | 0.0074 | 0.0099 | 0.0141 | 0.0185 | 52% |
| Sr–O | 2.605 | 1 | 0.0051 | 0.0059 | 0.0084 | 0.0115 | 0.0165 | 0.0216 | 49% |
| Sr–O | 2.611 | 1 | 0.0050 | 0.0059 | 0.0083 | 0.0114 | 0.0163 | 0.0213 | 44% |
| Sr–O | 2.617 | 1 | 0.0052 | 0.0061 | 0.0088 | 0.0120 | 0.0172 | 0.0226 | 48% |
| Sr–O | 2.628 | 1 | 0.0051 | 0.0059 | 0.0083 | 0.0113 | 0.0162 | 0.0212 | 44% |
| Sr–O | 2.629 | 1 | 0.0054 | 0.0064 | 0.0094 | 0.0129 | 0.0185 | 0.0243 | 45% |
| Sr–O | 2.669 | 1 | 0.0057 | 0.0070 | 0.0105 | 0.0147 | 0.0212 | 0.0279 | 39% |
| Sr–O | 2.696 | 1 | 0.0058 | 0.0071 | 0.0106 | 0.0147 | 0.0213 | 0.0280 | 39% |
| Sr–O | 2.703 | 1 | 0.0059 | 0.0073 | 0.0110 | 0.0153 | 0.0221 | 0.0291 | 36% |
| Sr–O | 2.755 | 1 | 0.0062 | 0.0083 | 0.0129 | 0.0183 | 0.0266 | 0.0351 | 27% |
| Sr–O | 2.757 | 1 | 0.0063 | 0.0085 | 0.0134 | 0.0190 | 0.0277 | 0.0365 | 24% |
| Ba–O | 2.514 | 1 | 0.0032 | 0.0035 | 0.0045 | 0.0059 | 0.0081 | 0.0104 | 63% |
| Ba–O | 2.555 | 1 | 0.0042 | 0.0045 | 0.0059 | 0.0077 | 0.0109 | 0.0141 | 66% |
| Ba–O | 2.561 | 1 | 0.0034 | 0.0039 | 0.0053 | 0.0070 | 0.0098 | 0.0128 | 61% |
| Ba–O | 2.561 | 1 | 0.0043 | 0.0046 | 0.0061 | 0.0081 | 0.0114 | 0.0149 | 68% |
| Ba–O | 2.561 | 1 | 0.0042 | 0.0046 | 0.0061 | 0.0080 | 0.0113 | 0.0147 | 66% |
| Ba–O | 2.572 | 1 | 0.0035 | 0.0041 | 0.0056 | 0.0075 | 0.0105 | 0.0137 | 61% |
| Ba–O | 2.590 | 1 | 0.0037 | 0.0042 | 0.0058 | 0.0077 | 0.0109 | 0.0142 | 60% |
| Ba–O | 2.615 | 1 | 0.0046 | 0.0051 | 0.0070 | 0.0095 | 0.0134 | 0.0176 | 63% |
| Ba–O | 2.627 | 1 | 0.0046 | 0.0051 | 0.0070 | 0.0094 | 0.0134 | 0.0175 | 63% |
| Ba–O | 2.630 | 1 | 0.0046 | 0.0052 | 0.0071 | 0.0096 | 0.0137 | 0.0179 | 64% |
| Ba–O | 2.630 | 1 | 0.0046 | 0.0052 | 0.0073 | 0.0098 | 0.0140 | 0.0183 | 64% |
| Ba–O | 2.643 | 1 | 0.0046 | 0.0052 | 0.0072 | 0.0098 | 0.0140 | 0.0182 | 62% |
| Ba–O | 2.673 | 1 | 0.0043 | 0.0050 | 0.0069 | 0.0093 | 0.0132 | 0.0173 | 60% |
| Ba–O | 2.686 | 1 | 0.0044 | 0.0052 | 0.0072 | 0.0098 | 0.0140 | 0.0183 | 57% |
| Ba–O | 2.726 | 1 | 0.0046 | 0.0055 | 0.0079 | 0.0108 | 0.0155 | 0.0203 | 50% |
| Ba–O | 2.742 | 1 | 0.0047 | 0.0056 | 0.0081 | 0.0110 | 0.0158 | 0.0207 | 49% |
| Ba–O | 2.783 | 1 | 0.0052 | 0.0064 | 0.0094 | 0.0131 | 0.0189 | 0.0248 | 49% |
| Ba–O | 2.805 | 1 | 0.0054 | 0.0067 | 0.0100 | 0.0139 | 0.0201 | 0.0265 | 45% |
| Ba–O | 2.853 | 1 | 0.0056 | 0.0072 | 0.0110 | 0.0155 | 0.0224 | 0.0296 | 38% |
| Ba–O | 2.868 | 1 | 0.0057 | 0.0075 | 0.0116 | 0.0163 | 0.0237 | 0.0312 | 37% |
| Ba–O | 2.881 | 1 | 0.0057 | 0.0073 | 0.0111 | 0.0156 | 0.0227 | 0.0299 | 34% |
| Ba–O | 2.886 | 1 | 0.0055 | 0.0072 | 0.0111 | 0.0155 | 0.0225 | 0.0296 | 33% |
| Ba–O | 2.889 | 1 | 0.0056 | 0.0073 | 0.0111 | 0.0156 | 0.0227 | 0.0299 | 31% |
| Ba–O | 2.906 | 1 | 0.0056 | 0.0073 | 0.0113 | 0.0159 | 0.0230 | 0.0303 | 34% |
| Hg–O | 1.975 | 1 | 0.0019 | 0.0019 | 0.0020 | 0.0022 | 0.0026 | 0.0031 | 87% |
| Hg–O | 1.977 | 1 | 0.0019 | 0.0019 | 0.0020 | 0.0022 | 0.0026 | 0.0032 | 87% |
| Hg–O | 1.981 | 1 | 0.0019 | 0.0019 | 0.0020 | 0.0022 | 0.0027 | 0.0032 | 87% |
| Hg–O | 1.988 | 1 | 0.0019 | 0.0019 | 0.0020 | 0.0023 | 0.0027 | 0.0033 | 86% |
| Hg–O | 1.998 | 1 | 0.0020 | 0.0020 | 0.0021 | 0.0024 | 0.0029 | 0.0035 | 86% |
| Hg–O | 1.998 | 1 | 0.0020 | 0.0020 | 0.0021 | 0.0024 | 0.0029 | 0.0035 | 86% |
| Hg–O | 1.999 | 1 | 0.0020 | 0.0020 | 0.0021 | 0.0024 | 0.0029 | 0.0036 | 86% |
| Hg–O | 2.004 | 1 | 0.0021 | 0.0021 | 0.0022 | 0.0024 | 0.0030 | 0.0037 | 86% |
| Pb–O | 2.090 | 1 | 0.0022 | 0.0022 | 0.0024 | 0.0027 | 0.0035 | 0.0043 | 85% |
| Pb–O | 2.094 | 1 | 0.0022 | 0.0022 | 0.0024 | 0.0028 | 0.0035 | 0.0043 | 83% |
| Pb–O | 2.099 | 1 | 0.0022 | 0.0022 | 0.0024 | 0.0028 | 0.0036 | 0.0044 | 83% |
| Pb–O | 2.100 | 1 | 0.0022 | 0.0023 | 0.0025 | 0.0028 | 0.0036 | 0.0045 | 84% |
| Pb–O | 2.237 | 1 | 0.0032 | 0.0033 | 0.0039 | 0.0049 | 0.0067 | 0.0085 | 86% |
| Pb–O | 2.237 | 1 | 0.0032 | 0.0033 | 0.0039 | 0.0049 | 0.0066 | 0.0085 | 84% |
| Pb–O | 2.239 | 1 | 0.0032 | 0.0033 | 0.0040 | 0.0050 | 0.0068 | 0.0087 | 85% |
| Pb–O | 2.239 | 1 | 0.0032 | 0.0033 | 0.0040 | 0.0050 | 0.0068 | 0.0087 | 87% |
| Pb–O | 2.246 | 1 | 0.0033 | 0.0034 | 0.0041 | 0.0052 | 0.0070 | 0.0090 | 84% |
| Pb–O | 2.248 | 1 | 0.0033 | 0.0034 | 0.0041 | 0.0051 | 0.0070 | 0.0089 | 85% |
| Pb–O | 2.248 | 1 | 0.0034 | 0.0035 | 0.0042 | 0.0053 | 0.0072 | 0.0093 | 87% |
| Pb–O | 2.251 | 1 | 0.0033 | 0.0034 | 0.0041 | 0.0052 | 0.0071 | 0.0091 | 83% |

Where a shell is narrow, a measurement sees its thermal σ² and the static variance of its lengths added together. By kind, and split at any gap of over 0.2 Å, these are:

| Pair | Contacts in the primitive cell | Mean length (Å) | Static variance (Å²) | Thermal σ² at 20 K (Å²) | At 300 K | Range of lengths (Å) | Range of σ² at 300 K |
| --- | --- | --- | --- | --- | --- | --- | --- |
| Sr–O | 24 | 2.564 | 0.0102 | 0.0048 | 0.0107 | 2.425 to 2.757 | 0.0062 to 0.0190 |
| Ba–O | 24 | 2.698 | 0.0161 | 0.0047 | 0.0109 | 2.514 to 2.906 | 0.0059 to 0.0163 |
| Hg–O | 8 | 1.990 | 0.0001 | 0.0020 | 0.0023 | 1.975 to 2.004 | 0.0022 to 0.0024 |
| Pb–O | 12 | 2.194 | 0.0049 | 0.0029 | 0.0043 | 2.090 to 2.251 | 0.0027 to 0.0053 |

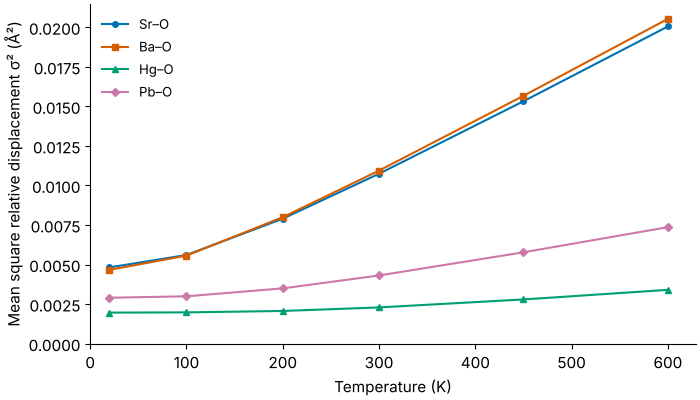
The mean σ² of each kind of near contact in S21. A stiff bond has a small value that rises slowly.

#### Pair distribution

Every pair within 13.5 Å adds a Gaussian of variance σ² at its distance. With ρᵢⱼ(r) the pairs of two elements per Å and per atom, each counted from both of its atoms, ρ the atoms per Å³ and w an element's weight, G(r) = Σ wᵢ·wⱼ·ρᵢⱼ(r)/(⟨w⟩²·r) − 4πr·ρ. Here ρ = 1/19.705. For X-rays w is taken as the atomic number, and for neutrons it is the natural element's scattering length in pymatgen's table. At 300 K, in 1/Å²:

| r (Å) | X-rays | neutrons |
| --- | --- | --- |
| 1.20 | −0.77 | −0.77 |
| 1.30 | −0.83 | −0.83 |
| 1.40 | −0.89 | −0.89 |
| 1.50 | −0.96 | −0.96 |
| 1.60 | −1.02 | −1.02 |
| 1.70 | −1.08 | −1.08 |
| 1.80 | −1.15 | −1.15 |
| 1.90 | −1.02 | −0.65 |
| 2.00 | −0.20 | 1.77 |
| 2.10 | −0.72 | 0.02 |
| 2.20 | −0.80 | −0.14 |
| 2.30 | −0.95 | −0.31 |
| 2.40 | −1.14 | −0.41 |
| 2.50 | −0.88 | 0.26 |
| 2.60 | −0.82 | 0.29 |
| 2.70 | −1.07 | −0.24 |
| 2.80 | −1.29 | −0.62 |
| 2.90 | −1.43 | −0.70 |
| 3.00 | −1.57 | −0.67 |
| 3.10 | −1.72 | −0.76 |
| 3.20 | −1.78 | −1.05 |
| 3.30 | −1.37 | −1.04 |
| 3.40 | 0.05 | −0.43 |
| 3.50 | 1.30 | 0.29 |
| 3.60 | 3.64 | 1.28 |
| 3.70 | 5.88 | 2.30 |
| 3.80 | 6.60 | 2.86 |
| 3.90 | 5.28 | 2.61 |
| 4.00 | 2.84 | 1.70 |
| 4.10 | 0.94 | 0.52 |
| 4.20 | 0.25 | −0.04 |
| 4.30 | −0.17 | −0.31 |
| 4.40 | −1.25 | −0.78 |
| 4.50 | −2.03 | −1.08 |
| 4.60 | −2.27 | −1.17 |
| 4.70 | −2.33 | −1.23 |
| 4.80 | −2.23 | −1.10 |
| 4.90 | −1.87 | −0.72 |
| 5.00 | −1.33 | −0.34 |
| 5.10 | −0.68 | −0.16 |
| 5.20 | −0.03 | −0.03 |
| 5.30 | 0.20 | 0.14 |
| 5.40 | −0.41 | 0.07 |
| 5.50 | −1.24 | −0.25 |
| 5.60 | −1.58 | −0.46 |
| 5.70 | −1.55 | −0.55 |
| 5.80 | −1.56 | −0.60 |
| 5.90 | −1.73 | −0.53 |
| 6.00 | −1.69 | −0.25 |
| 6.10 | −1.03 | 0.12 |
| 6.20 | 0.16 | 0.41 |
| 6.30 | 1.57 | 0.65 |
| 6.40 | 2.85 | 0.87 |
| 6.50 | 3.47 | 0.91 |
| 6.60 | 3.10 | 0.68 |
| 6.70 | 1.98 | 0.29 |
| 6.80 | 0.88 | −0.03 |
| 6.90 | 0.18 | −0.32 |
| 7.00 | −0.38 | −0.63 |
| 7.10 | −0.65 | −0.75 |
| 7.20 | −0.36 | −0.46 |
| 7.30 | 0.55 | 0.25 |
| 7.40 | 1.74 | 1.07 |
| 7.50 | 2.54 | 1.65 |
| 7.60 | 2.63 | 1.90 |
| 7.70 | 1.75 | 1.56 |
| 7.80 | −0.10 | 0.50 |
| 7.90 | −1.84 | −0.54 |
| 8.00 | −2.57 | −0.93 |

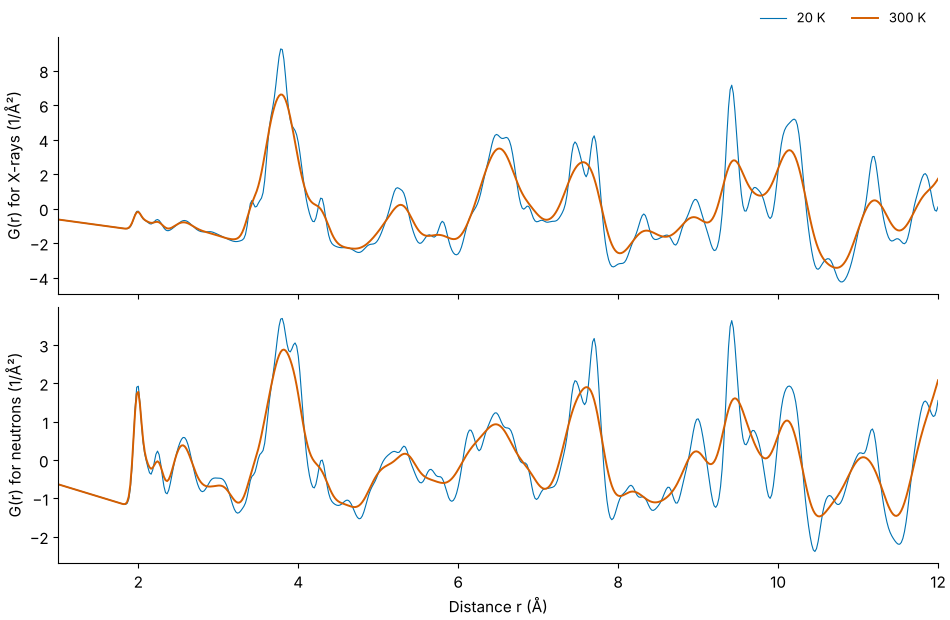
The reduced pair distribution function of S21 at 20 and 300 K, weighted for X-rays and for neutrons. The peaks' widths come from harmonic vibration alone, with no instrument's blur.

#### Kinetic energies and isotopes

An atom's kinetic energy K is half of its share of every mode's energy, and its mean force constant is its mass times its mean square angular frequency. K exceeds the classical 3kT/2 by an amount that, when hot, goes as the force constant over the mass, so among one element's sites the stiffest draws the heavy isotopes most. Modes too soft to count elsewhere are given their classical energy here. For a nominal isotope one unit heavier than the element's mean mass m, whether or not it has one, ln β = (K/kT − 3/2)/(m + 1), to first order in the mass. For the first site below at 300 K that is (47.274/25.852 − 1.5)/(16.00 + 1) = 19.33×10⁻³. Between two phases at equilibrium the difference of their 1000 ln β is the vibrational part of the fractionation, per thousand. In the heaviest elements the nucleus's size matters more.

| Element | Atoms | Nearest neighbour (Å) | K at 20 K (meV) | K at 300 K | K at 600 K | Force constant (N/m) | 1000 ln β at 300 K | At 600 K |
| --- | --- | --- | --- | --- | --- | --- | --- | --- |
| O | 1 | 2.237 | 31.206 | 47.274 | 81.972 | 114 | 19.33 | 5.02 |
| O | 1 | 1.981 | 35.277 | 50.442 | 83.822 | 163 | 26.54 | 7.13 |
| O | 1 | 2.237 | 30.924 | 47.145 | 81.905 | 112 | 19.04 | 4.95 |
| O | 1 | 1.977 | 34.157 | 49.981 | 83.583 | 157 | 25.49 | 6.86 |
| O | 1 | 2.090 | 34.373 | 49.532 | 83.262 | 148 | 24.47 | 6.49 |
| O | 1 | 1.999 | 32.342 | 48.717 | 82.845 | 137 | 22.62 | 6.02 |
| O | 1 | 2.099 | 34.433 | 49.509 | 83.244 | 147 | 24.42 | 6.47 |
| O | 1 | 1.998 | 32.113 | 48.631 | 82.801 | 136 | 22.42 | 5.97 |
| O | 1 | 2.239 | 30.971 | 47.151 | 81.906 | 112 | 19.05 | 4.95 |
| O | 1 | 1.975 | 34.473 | 50.130 | 83.664 | 159 | 25.83 | 6.95 |
| O | 1 | 2.239 | 31.084 | 47.200 | 81.931 | 112 | 19.16 | 4.98 |
| O | 1 | 1.988 | 34.187 | 49.872 | 83.507 | 155 | 25.25 | 6.77 |
| O | 1 | 2.094 | 34.671 | 49.688 | 83.348 | 150 | 24.83 | 6.59 |
| O | 1 | 2.004 | 31.610 | 48.337 | 82.632 | 132 | 21.75 | 5.78 |
| O | 1 | 2.100 | 33.469 | 49.055 | 83.001 | 141 | 23.39 | 6.19 |
| O | 1 | 1.998 | 32.029 | 48.616 | 82.795 | 136 | 22.39 | 5.96 |
| Sr | 1 | 2.425 | 12.960 | 40.415 | 78.384 | 116 | 0.71 | 0.18 |
| Sr | 1 | 2.442 | 12.741 | 40.365 | 78.359 | 112 | 0.69 | 0.18 |
| Sr | 1 | 2.428 | 13.193 | 40.468 | 78.411 | 119 | 0.74 | 0.19 |
| Sr | 1 | 2.430 | 13.264 | 40.482 | 78.418 | 120 | 0.74 | 0.19 |
| Ba | 1 | 2.555 | 9.994 | 39.802 | 78.073 | 113 | 0.29 | 0.07 |
| Ba | 1 | 2.561 | 9.988 | 39.796 | 78.070 | 112 | 0.28 | 0.07 |
| Ba | 1 | 2.514 | 10.261 | 39.851 | 78.098 | 118 | 0.30 | 0.08 |
| Ba | 1 | 2.561 | 10.039 | 39.806 | 78.075 | 113 | 0.29 | 0.07 |
| Hg | 1 | 1.988 | 8.731 | 40.154 | 78.287 | 238 | 0.26 | 0.07 |
| Hg | 1 | 1.975 | 8.629 | 40.170 | 78.299 | 242 | 0.27 | 0.07 |
| Hg | 1 | 1.977 | 8.710 | 40.176 | 78.301 | 243 | 0.27 | 0.07 |
| Hg | 1 | 1.981 | 8.759 | 40.176 | 78.301 | 243 | 0.27 | 0.07 |
| Pb | 1 | 2.099 | 9.085 | 39.971 | 78.172 | 205 | 0.22 | 0.06 |
| Pb | 1 | 2.090 | 8.902 | 39.959 | 78.167 | 203 | 0.22 | 0.06 |
| Pb | 1 | 2.100 | 8.960 | 39.948 | 78.160 | 201 | 0.22 | 0.06 |
| Pb | 1 | 2.094 | 8.994 | 39.953 | 78.163 | 202 | 0.22 | 0.06 |

### Limits

The motion is harmonic, so the peaks are symmetric. These values have no error bar of their own. No separate long-range electric term is added to the phonons, so the splitting of longitudinal from transverse optical modes is missing at Γ and rough near it. Neutrons are strongly absorbed by natural Hg, and that absorption is left out.

## Optical properties of BaSrHgPbO4 in polymorph S21

It is one ordered structure, in space group P1.

#### Set-up

The cell has 32 atoms, and these vectors in Å, which fix the axes x, y and z and all fractional coordinates: a₁ = (7.7096, -0.0054, -0.0092); a₂ = (1.9904, 7.4882, 0.0020); a₃ = (1.4299, 1.5742, 10.9638). The ground state is that of r²SCAN+rVV10 in VASP, at 600 eV on a 3×3×2 mesh, with 320 valence electrons.

```
       N       E                     dE             d eps       ncg     rms          rms(c)
DAV:   1    -0.760641035215E+03   -0.76064E+03   -0.15225E+01  5584   0.262E+01    0.188E+01
DAV:   2    -0.760026526765E+03    0.61451E+00   -0.25650E+00  5832   0.139E+01    0.113E+01
DAV:   3    -0.760048767570E+03   -0.22241E-01   -0.10019E+00  6968   0.524E+00    0.227E+00
DAV:   4    -0.760026592363E+03    0.22175E-01   -0.20439E-01  6664   0.356E+00    0.102E+00
DAV:   5    -0.760026875063E+03   -0.28270E-03   -0.21858E-02  6312   0.108E+00    0.248E-01
DAV:   6    -0.760027071329E+03   -0.19627E-03   -0.33921E-03  6936   0.338E-01    0.302E-01
DAV:   7    -0.760027068799E+03    0.25298E-05   -0.36183E-04  6640   0.139E-01    0.847E-02
DAV:   8    -0.760027065213E+03    0.35865E-05   -0.18935E-04  5704   0.831E-02    0.341E-02
DAV:   9    -0.760027066009E+03   -0.79681E-06   -0.20191E-05  3104   0.340E-02
   1 F= -.76002707E+03 E0= -.76002707E+03  d E =-.557262E-42
```

Its density was then held while many empty bands were found on other meshes. ε₂ is the sum of the squared dipoles of all the vertical transitions at each energy, integrated by tetrahedra, and ε₁ follows from it by the Kramers–Kronig relation. This treats electrons and holes as independent, so it has no excitons, no local fields and no transitions that need a phonon. These are the optical run's main settings.

```
ENCUT = 600
NBANDS = 345
ISMEAR = -5
SIGMA = 0.03
METAGGA = R2SCAN
LUSE_VDW = True
BPARAM = 11.95
CPARAM = 0.0093
ICHARG = 11
LOPTICS = True
OMEGAMAX = 120
NEDOS = 12001
CSHIFT = 1e-06
```

#### Convergence

On the 2×2×2 mesh VASP's real part begins with the static tensor:

```
  frequency dependent      REAL DIELECTRIC FUNCTION (independent particle, no local field effects) density-density
     E(ev)        X           Y           Z          XY          YZ          ZX
    0.000000    4.800461    4.304713    4.363230   -0.171749    0.074812   -0.297748
```

On the 3×3×2 mesh VASP's real part begins with the static tensor:

```
  frequency dependent      REAL DIELECTRIC FUNCTION (independent particle, no local field effects) density-density
     E(ev)        X           Y           Z          XY          YZ          ZX
    0.000000    4.805354    4.298745    4.365056   -0.174074    0.074405   -0.298519
```

| Mesh | Distinct points | Bands | Complete to (eV) | Least direct gap (eV) | ε₁(0) along x | Along y | Along z | Mean |
| --- | --- | --- | --- | --- | --- | --- | --- | --- |
| 2×2×2 | 8 | 352 | 22.59 | 2.775 | 4.801 | 4.305 | 4.363 | 4.489 |
| 3×3×2 | 10 | 352 | 22.5 | 2.771 | 4.805 | 4.299 | 4.365 | 4.490 |

A run is complete up to its top band's lowest level, measured from the valence top. VASP rounds the number of bands up to suit its processors, so two meshes can have unlike numbers. The finer mesh is the one used from here on. As a check, the static limit was also summed directly from the dipoles at the mesh's points, as ε = 1 + (8π e²/V) Σ w r²/ΔE, where r² is the squared dipole as a mean over x, y and z, with e² = 14.400 eV Å, V = 633.11 Å³ and w each point's weight with its spins. That gives 4.490, against 4.490 from VASP. Up to 20 eV, where both runs are complete, this sum is 4.264 on the coarser mesh and 4.257 on the finer. The table shows how this sum and the oscillator strengths build up with the transitions' energy.

| Up to (eV) | ε₁(0) so far | Electrons' worth of strength |
| --- | --- | --- |
| 3 | 1.015 | 0.06 |
| 4 | 1.322 | 1.93 |
| 5 | 1.849 | 6.93 |
| 6 | 2.456 | 15.36 |
| 7 | 2.927 | 24.41 |
| 8 | 3.197 | 31.32 |
| 9 | 3.405 | 38.22 |
| 10 | 3.584 | 45.63 |
| 12 | 3.850 | 60.10 |
| 14 | 3.981 | 70.16 |
| 16 | 4.084 | 80.90 |
| 18 | 4.171 | 92.35 |
| 20 | 4.257 | 106.75 |
| 22 | 4.336 | 122.55 |
| 24 | 4.396 | 137.17 |
| 26 | 4.440 | 149.67 |
| 28 | 4.459 | 156.08 |
| 30 | 4.469 | 159.64 |
| all | 4.490 | 173.25 |

A complete set of bands would give about the cell's 320 electrons, so 147 are missing, all in transitions above 22.5 eV. One electron's strength at the energy ΔE adds (4π e² ħ²/mV)/ΔE² = 2.18 eV²/ΔE² to the static permittivity. So the permittivity here is too low, by at most 147 × 2.18/22.5² = 0.63, and by less as far as those transitions lie higher.

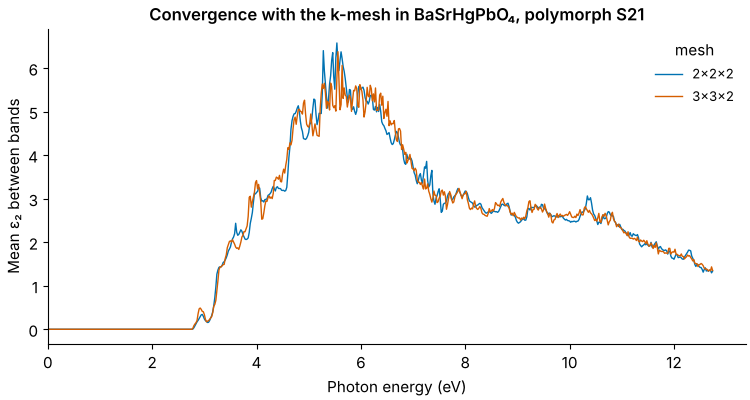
The mean ε₂ of transitions between bands on each k-mesh, as calculated, with no shift and no further smoothing.

#### The gap

The band edges were sought on the finer mesh and in a further run at the held density, at Γ and at the band edges' own points. These are VASP's levels in eV round the gap, where the edges and the least direct gap lie.

```
 k-point     2 :       0.0000    0.5000    0.5000
  band No.  band energies     occupation
    159       2.6686      2.00000
    160       2.7635      2.00000
    161       5.7471      0.00000
    162       5.9753      0.00000
 k-point     3 :       0.2500    0.0000    0.2500
  band No.  band energies     occupation
    159       2.5759      2.00000
    160       2.7095      2.00000
    161       5.4567      0.00000
    162       5.5935      0.00000
```

So r²SCAN+rVV10 has the valence top at (0, 0.5, 0.5) and the conduction bottom at (0.25, 0, 0.25), and its gap is 5.4567 − 2.7635 = 2.693 eV. The least direct gap is 2.747 eV, at (0.25, 0, 0.25).

A semilocal functional tends to make gaps too narrow, so the levels were calculated again in the hybrid HSE06. A gap needs fewer k-points than a spectrum does. It was run at 500 eV on a 2×2×2 mesh, with the band edges' own points added at no weight where the mesh lacks them. r²SCAN was run first with the same settings and no rVV10, to give the starting orbitals and a gap to compare with.

```
 k-point     7 :       0.0000    0.5000    0.5000
  band No.  band energies     occupation
    159       2.6968      2.00000
    160       2.7903      2.00000
    161       5.8032      0.00000
    162       6.0329      0.00000
 k-point     9 :       0.2500    0.0000    0.2500
  band No.  band energies     occupation
    159       2.6042      2.00000
    160       2.7380      2.00000
    161       5.5265      0.00000
    162       5.6604      0.00000
```

Its gap is 5.5265 − 2.7903 = 2.736 eV, and its least direct gap among these few points 2.788 eV. The hybrid then took these settings and cycles.

```
ENCUT = 500
NBANDS = 184
GGA = PE
LHFCALC = True
HFSCREEN = 0.20787
PRECFOCK = Fast
```

```
       N       E                     dE             d eps       ncg     rms          rms(c)
DAV:   1    -0.230034325027E+03   -0.23003E+03   -0.13522E+01  4752   0.442E+01    0.749E+00
DAV:   2    -0.230026204100E+03    0.81209E-02   -0.10725E+00  5584   0.710E+00    0.103E+01
DAV:   3    -0.229930533170E+03    0.95671E-01   -0.17360E-01  5216   0.448E+00    0.985E+00
DAV:   4    -0.229895706758E+03    0.34826E-01   -0.68761E-02  5320   0.252E+00    0.824E+00
DAV:   5    -0.229883051998E+03    0.12655E-01   -0.19397E-02  3952   0.138E+00    0.636E+00
DAV:   6    -0.229878311932E+03    0.47401E-02   -0.77114E-03  3696   0.810E-01    0.500E+00
DAV:   7    -0.229876559537E+03    0.17524E-02   -0.34097E-03  3136   0.509E-01    0.384E+00
DAV:   8    -0.229875825176E+03    0.73436E-03   -0.11603E-03  2288   0.342E-01    0.292E+00
DAV:   9    -0.229875507163E+03    0.31801E-03   -0.75847E-04  2048   0.261E-01
   1 F= -.22987551E+03 E0= -.22987551E+03  d E =-.271579E-42
```

These are its levels at every point that was run.

```
 k-point     1 :       0.0000    0.0000    0.0000
  band No.  band energies     occupation
    159       2.2056      2.00000
    160       2.2365      2.00000
    161       5.6788      0.00000
    162       5.8056      0.00000
 k-point     2 :       0.5000    0.0000    0.0000
  band No.  band energies     occupation
    159       2.1874      2.00000
    160       2.2364      2.00000
    161       5.7211      0.00000
    162       5.7512      0.00000
 k-point     3 :       0.0000    0.5000    0.0000
  band No.  band energies     occupation
    159       2.2469      2.00000
    160       2.2786      2.00000
    161       6.0176      0.00000
    162       6.1107      0.00000
 k-point     4 :       0.5000    0.5000    0.0000
  band No.  band energies     occupation
    159       2.1652      2.00000
    160       2.2320      2.00000
    161       5.8822      0.00000
    162       6.1085      0.00000
 k-point     5 :       0.0000    0.0000    0.5000
  band No.  band energies     occupation
    159       2.2108      2.00000
    160       2.2366      2.00000
    161       5.7423      0.00000
    162       5.7801      0.00000
 k-point     6 :       0.5000    0.0000    0.5000
  band No.  band energies     occupation
    159       2.0919      2.00000
    160       2.3263      2.00000
    161       5.7167      0.00000
    162       5.7560      0.00000
 k-point     7 :       0.0000    0.5000    0.5000
  band No.  band energies     occupation
    159       2.2129      2.00000
    160       2.3566      2.00000
    161       6.0380      0.00000
    162       6.2676      0.00000
 k-point     8 :       0.5000    0.5000    0.5000
  band No.  band energies     occupation
    159       2.1857      2.00000
    160       2.2524      2.00000
    161       5.9449      0.00000
    162       6.0192      0.00000
 k-point     9 :       0.2500    0.0000    0.2500
  band No.  band energies     occupation
    159       2.1445      2.00000
    160       2.2803      2.00000
    161       5.6683      0.00000
    162       5.8056      0.00000
```

The valence top lies at (0, 0.5, 0.5) and the conduction bottom at (0.25, 0, 0.25), so the gap is 5.6683 − 2.3566 = 3.312 eV. Among these points the least direct gap is 3.388 eV, at (0.25, 0, 0.25). At the same settings the hybrid thus changes the gap by +0.575 eV. Those settings, with no rVV10, a lower cutoff and fewer points, take the gap from r²SCAN+rVV10's 2.693 to 2.736 eV, which no error bar here covers. Against the gap of the spectrum's own bands, HSE06's lies 3.3117 − 2.6932 = 0.6185 eV higher. Moving all their empty levels up by that puts their least direct gap at 2.747 + 0.619 = 3.37 eV.

For an error bar both were run again on a 2×2×1 mesh. First r²SCAN, then HSE06:

```
 k-point     5 :       0.0000    0.5000    0.5000
  band No.  band energies     occupation
    159       2.6968      2.00000
    160       2.7910      2.00000
    161       5.8033      0.00000
    162       6.0330      0.00000
 k-point     6 :       0.2500    0.0000    0.2500
  band No.  band energies     occupation
    159       2.6043      2.00000
    160       2.7385      2.00000
    161       5.5268      0.00000
    162       5.6608      0.00000
```

```
 k-point     5 :       0.0000    0.5000    0.5000
  band No.  band energies     occupation
    159       2.2147      2.00000
    160       2.3593      2.00000
    161       6.0371      0.00000
    162       6.2671      0.00000
 k-point     6 :       0.2500    0.0000    0.2500
  band No.  band energies     occupation
    159       2.1442      2.00000
    160       2.2795      2.00000
    161       5.6686      0.00000
    162       5.8060      0.00000
```

Here the gaps are 5.5268 − 2.7910 = 2.736 eV and 5.6686 − 2.3593 = 3.309 eV, so the hybrid's change is +0.574 eV. HSE06's gaps on the two meshes differ by |3.3117 − 3.3093| = 0.0024 eV.

Heavy atoms' orbitals make up part of the band edges, so r²SCAN was also run with spinors and spin–orbit coupling, self-consistently on a 2×2×1 mesh with the band edges' own points added. Without the coupling it gave edges that are already printed above. These are the edges with it, where each level holds one electron.

```
 k-point     5 :       0.0000    0.5000    0.5000
  band No.  band energies     occupation
    317       2.6704      1.00000
    318       2.6704      1.00000
    319       2.7642      1.00000
    320       2.7642      1.00000
    321       5.7678      0.00000
    322       5.7678      0.00000
    323       5.9572      0.00000
    324       5.9572      0.00000
 k-point     6 :       0.2500    0.0000    0.2500
  band No.  band energies     occupation
    317       2.5757      1.00000
    318       2.5824      1.00000
    319       2.7125      1.00000
    320       2.7161      1.00000
    321       5.4422      0.00000
    322       5.4605      0.00000
    323       5.5822      0.00000
    324       5.5867      0.00000
```

The gap goes from 5.5268 − 2.7910 = 2.736 eV to 5.4422 − 2.7642 = 2.678 eV, a change of -0.058 eV. Added to HSE06's gap, that gives 3.25 eV. The spectrum below leaves the coupling out.

#### Which transitions are allowed

A transition's oscillator strength along an axis is f = ΔE |r|² / (ħ²/2m), with r the dipole between its two states, read from VASP's file WAVEDER. It is added up over degenerate levels, for one spin. ħ²/2m is 3.810 eV Å². Here and below, physical constants are CODATA's. V1 is the highest filled band and C1 the lowest empty one. Here a transition counts as allowed if f reaches 0.05 along some axis, as forbidden if it stays under 0.001, and as weak in between. These are the lowest at the points of the further run, among those from at most the 11 highest filled bands to at most the 7 lowest empty ones, with r²SCAN+rVV10's own energies.

At (0.333, 0, 0.5):

| ΔE (eV) | From | To | r² along x, y, z (Å²) | f along x | f along y | f along z | Kind |
| --- | --- | --- | --- | --- | --- | --- | --- |
| 2.771 | V1 (O p 68%, Pb s 14% and Pb p 11%) | C1 (Pb p 45%, O p 20% and Hg p 15%) | 0.0010, 0.0002, 0.0000 | 0.0007 | 0.0002 | 0.0000 | forbidden |
| 2.820 | V1 (O p 68%, Pb s 14% and Pb p 11%) | C2 (Pb p 40%, O p 29% and Hg p 13%) | 0.0189, 0.0002, 0.0027 | 0.0140 | 0.0002 | 0.0020 | weak |
| 2.928 | V2 (O p 74%) | C1 (Pb p 45%, O p 20% and Hg p 15%) | 0.0345, 0.0275, 0.0005 | 0.0265 | 0.0211 | 0.0004 | weak |
| 2.977 | V2 (O p 74%) | C2 (Pb p 40%, O p 29% and Hg p 13%) | 0.0086, 0.0162, 0.0033 | 0.0067 | 0.0127 | 0.0026 | weak |
| 3.084 | V3 (O p 75%) | C1 (Pb p 45%, O p 20% and Hg p 15%) | 0.0171, 0.0835, 0.0016 | 0.0138 | 0.0676 | 0.0013 | allowed |
| 3.133 | V3 (O p 75%) | C2 (Pb p 40%, O p 29% and Hg p 13%) | 0.0466, 0.5833, 0.0025 | 0.0383 | 0.4797 | 0.0020 | allowed |
| 3.208 | V4 (O p 84%) | C1 (Pb p 45%, O p 20% and Hg p 15%) | 0.0040, 0.0019, 0.0020 | 0.0034 | 0.0016 | 0.0016 | weak |
| 3.257 | V4 (O p 84%) | C2 (Pb p 40%, O p 29% and Hg p 13%) | 0.0121, 0.0001, 0.0160 | 0.0103 | 0.0001 | 0.0137 | weak |
| 3.266 | V5 (O p 83% and Hg d 10%) | C1 (Pb p 45%, O p 20% and Hg p 15%) | 0.0013, 0.0097, 0.0018 | 0.0011 | 0.0083 | 0.0016 | weak |
| 3.293 | V6 (O p 83%) | C1 (Pb p 45%, O p 20% and Hg p 15%) | 0.0013, 0.0050, 0.0003 | 0.0011 | 0.0043 | 0.0003 | weak |
| 3.311 | V1 (O p 68%, Pb s 14% and Pb p 11%) | C3 (O p 39%, Hg d 19% and Hg s 11%) | 0.0055, 0.0014, 0.0015 | 0.0047 | 0.0012 | 0.0013 | weak |
| 3.315 | V5 (O p 83% and Hg d 10%) | C2 (Pb p 40%, O p 29% and Hg p 13%) | 0.0128, 0.0087, 0.0063 | 0.0112 | 0.0076 | 0.0055 | weak |

At (0, 0.5, 0.5):

| ΔE (eV) | From | To | r² along x, y, z (Å²) | f along x | f along y | f along z | Kind |
| --- | --- | --- | --- | --- | --- | --- | --- |
| 2.984 | V1 (O p 69%, Pb s 14% and Pb p 12%) | C1 (O p 43%, Hg d 19% and Pb p 16%) | 0.0005, 0.0006, 0.0004 | 0.0004 | 0.0004 | 0.0003 | forbidden |
| 3.078 | V2 (O p 74% and Pb p 10%) | C1 (O p 43%, Hg d 19% and Pb p 16%) | 0.0014, 0.0000, 0.0013 | 0.0011 | 0.0000 | 0.0010 | weak |
| 3.212 | V1 (O p 69%, Pb s 14% and Pb p 12%) | C2 (O p 33%, Pb p 29% and Hg d 15%) | 0.0010, 0.0027, 0.0001 | 0.0008 | 0.0023 | 0.0001 | weak |
| 3.307 | V2 (O p 74% and Pb p 10%) | C2 (O p 33%, Pb p 29% and Hg d 15%) | 0.0000, 0.0000, 0.0009 | 0.0000 | 0.0000 | 0.0008 | forbidden |
| 3.441 | V3 (O p 86%) | C1 (O p 43%, Hg d 19% and Pb p 16%) | 0.0000, 0.0436, 0.0084 | 0.0000 | 0.0394 | 0.0076 | weak |
| 3.445 | V4 (O p 83%) | C1 (O p 43%, Hg d 19% and Pb p 16%) | 0.0020, 0.0646, 0.0088 | 0.0018 | 0.0584 | 0.0080 | allowed |
| 3.470 | V5 (O p 84%) | C1 (O p 43%, Hg d 19% and Pb p 16%) | 0.0007, 0.0541, 0.0106 | 0.0006 | 0.0493 | 0.0097 | weak |
| 3.493 | V6 (O p 87%) | C1 (O p 43%, Hg d 19% and Pb p 16%) | 0.0003, 0.0000, 0.0024 | 0.0002 | 0.0000 | 0.0022 | weak |
| 3.516 | V1 (O p 69%, Pb s 14% and Pb p 12%) | C3 (O p 49% and Hg d 19%) | 0.0000, 0.0023, 0.0022 | 0.0000 | 0.0021 | 0.0021 | weak |
| 3.563 | V7 (O p 86%) | C1 (O p 43%, Hg d 19% and Pb p 16%) | 0.0004, 0.0007, 0.0003 | 0.0003 | 0.0007 | 0.0003 | forbidden |
| 3.589 | V8 (O p 86%) | C1 (O p 43%, Hg d 19% and Pb p 16%) | 0.0003, 0.0002, 0.0025 | 0.0003 | 0.0002 | 0.0024 | weak |
| 3.611 | V2 (O p 74% and Pb p 10%) | C3 (O p 49% and Hg d 19%) | 0.0032, 0.1878, 0.0337 | 0.0031 | 0.1780 | 0.0320 | allowed |

At (0.25, 0, 0.25):

| ΔE (eV) | From | To | r² along x, y, z (Å²) | f along x | f along y | f along z | Kind |
| --- | --- | --- | --- | --- | --- | --- | --- |
| 2.747 | V1 (O p 71%, Pb s 12% and Pb p 10%) | C1 (Pb p 44%, O p 20% and Hg p 15%) | 0.0013, 0.0003, 0.0014 | 0.0009 | 0.0002 | 0.0010 | weak |
| 2.881 | V2 (O p 70%, Pb s 12% and Pb p 11%) | C1 (Pb p 44%, O p 20% and Hg p 15%) | 0.0954, 0.0264, 0.0002 | 0.0722 | 0.0200 | 0.0001 | allowed |
| 2.884 | V1 (O p 71%, Pb s 12% and Pb p 10%) | C2 (Pb p 40%, O p 30% and Hg p 13%) | 0.0040, 0.0045, 0.0001 | 0.0030 | 0.0034 | 0.0001 | weak |
| 3.018 | V2 (O p 70%, Pb s 12% and Pb p 11%) | C2 (Pb p 40%, O p 30% and Hg p 13%) | 0.0092, 0.0137, 0.0015 | 0.0073 | 0.0109 | 0.0012 | weak |
| 3.048 | V3 (O p 75%) | C1 (Pb p 44%, O p 20% and Hg p 15%) | 0.0070, 0.0121, 0.0005 | 0.0056 | 0.0097 | 0.0004 | weak |
| 3.106 | V4 (O p 84%) | C1 (Pb p 44%, O p 20% and Hg p 15%) | 0.0014, 0.0033, 0.0022 | 0.0012 | 0.0027 | 0.0018 | weak |
| 3.185 | V3 (O p 75%) | C2 (Pb p 40%, O p 30% and Hg p 13%) | 0.0641, 0.6460, 0.0001 | 0.0536 | 0.5400 | 0.0001 | allowed |
| 3.192 | V5 (O p 84%) | C1 (Pb p 44%, O p 20% and Hg p 15%) | 0.0002, 0.0003, 0.0005 | 0.0002 | 0.0003 | 0.0004 | forbidden |
| 3.226 | V6 (O p 83%) | C1 (Pb p 44%, O p 20% and Hg p 15%) | 0.0011, 0.0334, 0.0102 | 0.0010 | 0.0283 | 0.0086 | weak |
| 3.243 | V4 (O p 84%) | C2 (Pb p 40%, O p 30% and Hg p 13%) | 0.0130, 0.0154, 0.0222 | 0.0111 | 0.0131 | 0.0189 | weak |
| 3.311 | V7 (O p 82%) | C1 (Pb p 44%, O p 20% and Hg p 15%) | 0.0063, 0.1247, 0.0016 | 0.0054 | 0.1084 | 0.0014 | allowed |
| 3.328 | V5 (O p 84%) | C2 (Pb p 40%, O p 30% and Hg p 13%) | 0.0021, 0.0110, 0.0073 | 0.0019 | 0.0096 | 0.0064 | weak |

At Γ:

| ΔE (eV) | From | To | r² along x, y, z (Å²) | f along x | f along y | f along z | Kind |
| --- | --- | --- | --- | --- | --- | --- | --- |
| 2.792 | V1 (O p 73%, Pb s 10% and Pb p 10%) | C1 (Pb p 46%, O p 18% and Hg p 16%) | 0.0000, 0.0009, 0.0020 | 0.0000 | 0.0006 | 0.0015 | weak |
| 2.866 | V2 (O p 65%, Pb s 15% and Pb p 14%) | C1 (Pb p 46%, O p 18% and Hg p 16%) | 0.0015, 0.0013, 0.0001 | 0.0012 | 0.0010 | 0.0001 | weak |
| 2.921 | V1 (O p 73%, Pb s 10% and Pb p 10%) | C2 (Pb p 41%, O p 29% and Hg p 13%) | 0.0006, 0.0000, 0.0000 | 0.0004 | 0.0000 | 0.0000 | forbidden |
| 2.995 | V2 (O p 65%, Pb s 15% and Pb p 14%) | C2 (Pb p 41%, O p 29% and Hg p 13%) | 0.0049, 0.0011, 0.0003 | 0.0038 | 0.0008 | 0.0002 | weak |
| 3.087 | V3 (O p 76%) | C1 (Pb p 46%, O p 18% and Hg p 16%) | 0.0011, 0.0088, 0.0000 | 0.0009 | 0.0072 | 0.0000 | weak |
| 3.135 | V4 (O p 84%) | C1 (Pb p 46%, O p 18% and Hg p 16%) | 0.0001, 0.0008, 0.0000 | 0.0001 | 0.0007 | 0.0000 | forbidden |
| 3.193 | V5 (O p 88%) | C1 (Pb p 46%, O p 18% and Hg p 16%) | 0.0040, 0.0004, 0.0017 | 0.0033 | 0.0003 | 0.0014 | weak |
| 3.216 | V3 (O p 76%) | C2 (Pb p 41%, O p 29% and Hg p 13%) | 0.1217, 0.5917, 0.0016 | 0.1028 | 0.4994 | 0.0014 | allowed |
| 3.255 | V6 (O p 83%) | C1 (Pb p 46%, O p 18% and Hg p 16%) | 0.0005, 0.0169, 0.0001 | 0.0005 | 0.0144 | 0.0001 | weak |
| 3.264 | V4 (O p 84%) | C2 (Pb p 41%, O p 29% and Hg p 13%) | 0.0072, 0.0261, 0.0335 | 0.0062 | 0.0223 | 0.0287 | weak |
| 3.297 | V7 (O p 82%) | C1 (Pb p 46%, O p 18% and Hg p 16%) | 0.0040, 0.0359, 0.0009 | 0.0035 | 0.0311 | 0.0008 | weak |
| 3.322 | V5 (O p 88%) | C2 (Pb p 41%, O p 29% and Hg p 13%) | 0.0043, 0.0045, 0.0212 | 0.0037 | 0.0039 | 0.0185 | weak |

The lowest transition, at (0.25, 0, 0.25), goes from O p 71%, Pb s 12% and Pb p 10% to Pb p 44%, O p 20% and Hg p 15%. It is weak, with f = 0.001 along z. The lowest allowed one at the points listed lies 0.134 eV higher, at (0.25, 0, 0.25).

#### The spectrum

These are rows of VASP's imaginary part, every 0.1 eV and then every 0.5, on the 3×3×2 mesh, from just under the gap, before any shift.

```
  frequency dependent IMAGINARY DIELECTRIC FUNCTION (independent particle, no local field effects) density-density
     E(ev)      X         Y         Z        XY        YZ        ZX
    2.500000    0.000000    0.000000    0.000000    0.000000    0.000000    0.000000
    2.600000    0.000000    0.000000    0.000000    0.000000    0.000000    0.000000
    2.700000    0.000000    0.000000    0.000000    0.000000    0.000000    0.000000
    2.800000    0.198427    0.017002    0.048320    0.007236    0.004374   -0.003403
    2.900000    0.945807    0.138799    0.326815    0.006680    0.063549   -0.010062
    3.000000    0.532438    0.161274    0.326269   -0.006322    0.030397   -0.147811
    3.100000    0.285257    0.232708    0.157631    0.079137    0.034292   -0.069408
    3.200000    0.233267    1.290988    0.083599    0.360189   -0.022376   -0.031796
    3.300000    0.390236    3.646273    0.277601    0.642423    0.058732    0.009228
    3.400000    1.030876    3.249484    0.593093    0.678596    0.000337    0.015144
    3.500000    2.095648    3.031398    0.982999    0.544375   -0.029864   -0.172905
    3.600000    2.123418    2.472927    1.035353   -0.589693   -0.048288   -0.050092
    3.700000    2.541013    1.839283    1.648820   -0.717005   -0.319097   -0.052003
    3.800000    3.280136    1.779331    1.858113   -1.060914   -0.666160    0.402995
    3.900000    4.353214    1.932462    2.007164   -1.148014   -0.374923    0.225701
    4.000000    5.018971    2.613724    2.593006   -0.701841   -0.135819   -0.259417
    4.100000    3.419986    2.200700    1.767192   -0.085336   -0.031824   -0.019548
    4.200000    3.490681    2.672940    2.632965   -0.289820    0.082279   -0.192516
    4.300000    3.016273    3.047776    2.889375   -0.216482   -0.106140   -0.153480
    4.400000    3.397745    3.523069    3.589057   -0.173191   -0.024784   -0.278416
    4.500000    3.689359    3.995520    3.160545   -0.305986    0.150823   -0.339470
    4.600000    4.238247    5.175798    3.263179   -0.318100   -0.052894   -0.608119
    4.700000    4.536239    5.013550    4.335253    0.288379   -0.017197   -0.474551
    4.800000    4.201578    5.751841    5.256591    0.314824   -0.035671   -0.615509
    4.900000    4.131434    5.442677    6.061974   -0.033421    0.262053   -0.842303
    5.000000    4.314383    4.360097    5.277077   -0.335290    0.745953   -0.655802
    5.100000    4.536841    3.845413    5.345116   -0.214126    0.217465   -0.713508
    5.200000    4.944355    3.300066    4.872970   -0.278215    0.282571   -1.355867
    5.300000    7.093155    3.396836    6.466080   -0.296756    0.459940   -2.314087
    5.400000    5.634124    3.177358    6.090574   -0.507700    0.744404   -2.077345
    5.500000    6.235318    2.806247    6.430081   -0.840332    0.565578   -1.786339
    5.600000    6.462274    3.102194    5.502127   -0.685510    0.450790   -1.605582
    5.700000    6.658724    3.190423    6.292626   -0.787520    0.078880   -1.416412
    5.800000    6.837090    3.406092    5.876465   -0.600658    0.232921   -1.718400
    5.900000    7.186051    3.283026    6.314232   -0.839227    0.664905   -2.061672
    6.000000    6.860352    3.479868    5.896985   -0.601592    0.841201   -1.798188
    6.100000    6.946933    3.426179    5.423860   -1.324654    0.769814   -1.428165
    6.200000    7.269638    3.529990    5.866171   -0.838047    1.111550   -1.285743
    6.300000    6.296042    3.600219    4.891700   -0.631142    0.730989   -0.561665
    6.400000    6.834834    3.587283    4.763664   -0.917387    0.606798   -1.170514
    6.500000    6.258652    4.003946    4.163689   -0.901521    0.245913   -1.148587
    6.600000    6.302364    4.213613    3.774392   -1.216464    0.073802   -1.278552
    6.700000    5.337069    3.591179    4.014663   -0.873697    0.256233   -1.160601
    6.800000    5.282606    3.592381    3.733570   -0.801376    0.330515   -1.095747
    6.900000    4.469907    3.693177    3.458538   -0.267505    0.211663   -0.748607
    7.000000    4.111556    3.439034    3.627295   -0.563831    0.258576   -0.723927
    7.100000    3.678929    3.431081    2.891386   -0.367667    0.086660   -0.453650
    7.200000    3.551712    2.976682    2.978300   -0.524083    0.127018   -0.107659
    7.300000    3.412664    2.914793    3.028496   -0.257284   -0.056478   -0.269425
    7.400000    3.607948    3.085397    2.991331   -0.419429   -0.008109    0.028513
    7.500000    3.173190    2.967517    2.976856   -0.156142   -0.011630    0.059495
    7.600000    3.160339    3.020360    3.125493   -0.146395    0.044023   -0.003533
    7.700000    3.231390    3.081132    3.318183   -0.130838   -0.071455    0.138422
    7.800000    2.976751    2.715929    3.430611   -0.042641   -0.081872    0.064103
    7.900000    3.094691    2.652761    3.635110    0.032593   -0.034645   -0.175400
    8.000000    2.880361    2.900293    3.521503    0.120991    0.047349    0.013385
    8.100000    2.763843    2.325712    3.099232   -0.025347    0.099980    0.001619
    8.200000    2.855298    2.529377    2.993316   -0.063347    0.140027    0.004333
    8.300000    2.977876    2.393607    3.006504    0.045438    0.098229   -0.175323
    8.400000    2.711737    2.370385    2.718435    0.132386   -0.029373    0.054470
    8.500000    2.846472    2.594467    2.679080    0.112957    0.048089    0.135894
    8.600000    2.961285    3.084299    2.602332    0.241855    0.060688    0.196532
    8.700000    2.853074    3.595318    2.416332    0.344327    0.060782    0.281741
    8.800000    2.748499    3.308167    2.517636    0.240507   -0.056088    0.166491
    8.900000    3.074091    2.672615    2.429009    0.152185   -0.020085    0.174324
    9.000000    2.809267    2.494876    2.367447    0.070697    0.047965    0.148851
    9.100000    2.742201    2.553533    2.287784    0.028951    0.003765    0.194485
    9.200000    2.819958    3.267272    2.238428    0.179459   -0.070485    0.183239
    9.300000    2.780284    3.300879    2.245031    0.170333   -0.056592    0.226959
    9.400000    2.748308    3.240967    2.129238    0.151169   -0.158580    0.338960
    9.500000    2.843191    3.144190    2.204206    0.157181   -0.108961    0.307862
    9.600000    2.665624    2.882826    2.147466    0.126983   -0.197119    0.230746
    9.700000    2.464385    2.962177    2.062662    0.042503   -0.157742    0.285917
    9.800000    2.716674    2.853812    2.332835    0.037926   -0.060304    0.233838
    9.900000    2.615187    2.913694    2.262933   -0.043656   -0.292858    0.326732
   10.000000    2.850978    3.055302    2.182718   -0.019513   -0.354796    0.393137
   10.100000    2.729130    2.797804    2.301035    0.076448   -0.307980    0.390338
   10.200000    2.812636    3.091438    2.335173   -0.062439   -0.326078    0.394355
   10.300000    2.702407    3.076841    2.414938    0.166195   -0.171032    0.273767
   10.400000    2.811330    2.722943    2.404478    0.117202    0.018939    0.142714
   10.500000    2.555086    2.704002    2.295434    0.022675   -0.000857    0.158679
   10.600000    2.577497    2.577068    2.230202    0.297941   -0.044918    0.105893
   10.700000    2.557700    2.698175    2.500198   -0.059147   -0.118721    0.304543
   10.800000    2.551659    2.833575    2.623633    0.096852   -0.071481    0.240336
   10.900000    2.401327    2.452497    2.172137    0.057357   -0.085590    0.006374
   11.000000    2.145503    2.369656    2.343730    0.077653    0.072425    0.056902
   11.100000    2.094462    2.162409    2.164034    0.099413    0.161550   -0.004797
   11.200000    2.051319    2.199939    2.051977    0.004597    0.030122    0.031277
   11.300000    1.975114    2.281573    2.116359    0.063211    0.037609    0.165321
   11.400000    1.841215    2.275192    1.976374    0.129661   -0.019423    0.115481
   11.500000    1.791926    2.178618    1.795074    0.078698    0.101195    0.083733
   11.600000    1.754793    2.005530    1.800391    0.040472   -0.049189    0.078999
   11.700000    1.641976    1.882762    1.577118   -0.001050   -0.005070    0.072849
   11.800000    1.681146    1.900581    1.743562    0.055792    0.072420    0.010306
   11.900000    1.723144    1.949600    1.889104    0.146399    0.121961    0.122231
   12.000000    1.779076    1.800641    1.666687    0.080956   -0.016111    0.060136
   12.100000    1.776878    1.693623    1.594537   -0.005475    0.066065    0.041920
   12.200000    1.635463    1.631546    1.527994   -0.002655    0.112431   -0.013197
   12.300000    1.882164    1.661224    1.607416   -0.006409    0.090443   -0.020029
   12.400000    1.594342    1.541261    1.369739   -0.051841    0.042462   -0.000640
   12.500000    1.481026    1.480162    1.470620   -0.020425    0.044044   -0.074314
   12.600000    1.420347    1.458199    1.286343    0.011042    0.043831    0.053973
   12.700000    1.372642    1.361082    1.301344   -0.017385   -0.014591    0.102482
   13.000000    1.149652    1.369086    1.192770   -0.003174   -0.027029    0.202534
   13.500000    0.943991    1.331043    1.172944    0.068030   -0.117097    0.193595
   14.000000    1.069087    1.287214    1.203721    0.026732   -0.066569    0.158368
   14.500000    0.989750    1.017537    1.196412    0.021628   -0.081425    0.131071
   15.000000    1.045230    1.039365    1.096671    0.008050   -0.091581    0.032758
   15.500000    0.993283    1.303889    1.347967    0.068941   -0.072526    0.113540
   16.000000    1.242192    1.484123    1.293864    0.096409    0.043746    0.074479
   16.500000    1.014725    1.179930    1.161532   -0.022931    0.003843    0.119613
   17.000000    1.079270    1.085019    1.056846   -0.052747   -0.000768    0.094058
   17.500000    1.159359    1.054334    1.180052    0.017353    0.004651    0.002990
   18.000000    1.198550    1.163862    1.064122    0.071496    0.000188   -0.057845
   18.500000    1.696457    1.652808    1.427126    0.043572    0.002902   -0.142448
   19.000000    1.349938    1.369525    1.196945    0.005042   -0.010191    0.024747
   19.500000    1.414217    1.279781    1.477624   -0.013586   -0.011633   -0.077661
   20.000000    1.463979    1.350149    1.513344    0.059395    0.082251   -0.074535
   20.500000    1.128631    1.351681    1.408010    0.052929    0.032260   -0.084040
   21.000000    1.099490    1.241613    1.487390    0.035409   -0.052178    0.062467
   21.500000    1.135745    1.165232    1.289786   -0.029491    0.011936    0.009877
   22.000000    1.077118    1.195284    1.303448    0.037272   -0.033706   -0.028537
   22.500000    1.225229    1.177319    1.246064   -0.004804    0.041988   -0.034477
```

Every transition under 30 eV was moved up by the 0.619 eV that brings the gap to HSE06's, with its dipole kept, and ε₁ was found again. That takes the mean static permittivity from 4.49 to 4.20, with principal values from 3.95 to 4.66.

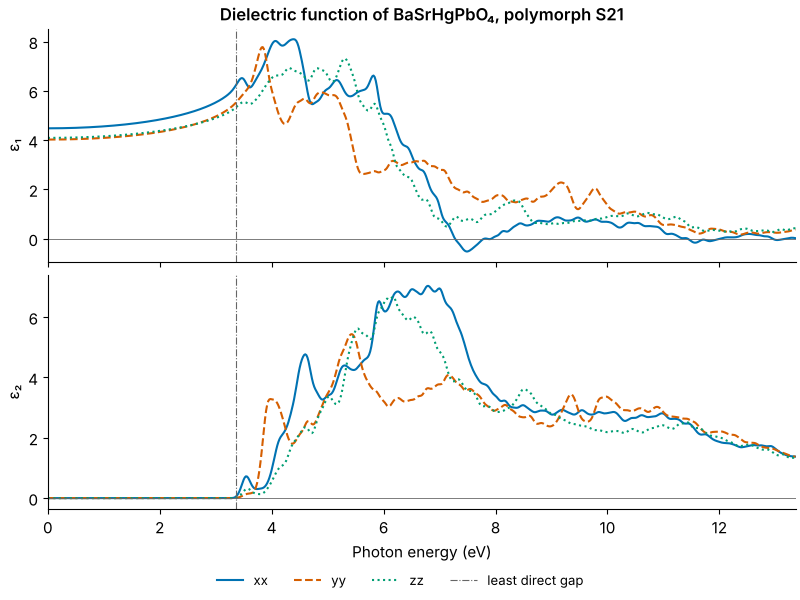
The real (top) and imaginary (bottom) diagonal parts of the dielectric tensor from independent transitions in r²SCAN+rVV10, moved up by 0.62 eV to HSE06's gap, smoothed by 0.05 eV.

The table gives the tensor that results, in the axes above, each value as a mean over 0.02 eV. The complex index is n + ik = √ε, the absorption coefficient is α = 4πk/λ, and the reflectance face on is |(√ε − 1)/(√ε + 1)|². In the table n, k and α are those of the mean of the tensor's diagonal, and R is the mean over its three principal polarisations.

| Energy (eV) | ε₁ xx | ε₁ yy | ε₁ zz | ε₁ xy | ε₁ xz | ε₁ yz | ε₂ xx | ε₂ yy | ε₂ zz | ε₂ xy | ε₂ xz | ε₂ yz | n | k | α (1/µm) | R (%) |
| --- | --- | --- | --- | --- | --- | --- | --- | --- | --- | --- | --- | --- | --- | --- | --- | --- |
| 0.0 | 4.48 | 4.02 | 4.09 | -0.16 | -0.27 | 0.07 | 0.00 | 0.00 | 0.00 | 0.00 | 0.00 | 0.00 | 2.048 | 0.000 | 0.00 | 11.8 |
| 0.5 | 4.50 | 4.04 | 4.10 | -0.16 | -0.27 | 0.07 | 0.00 | 0.00 | 0.00 | 0.00 | 0.00 | 0.00 | 2.052 | 0.000 | 0.00 | 11.9 |
| 1.0 | 4.56 | 4.09 | 4.15 | -0.16 | -0.27 | 0.07 | 0.00 | 0.00 | 0.00 | 0.00 | 0.00 | 0.00 | 2.065 | 0.000 | 0.00 | 12.1 |
| 1.5 | 4.66 | 4.18 | 4.24 | -0.17 | -0.29 | 0.07 | 0.00 | 0.00 | 0.00 | 0.00 | 0.00 | 0.00 | 2.088 | 0.000 | 0.00 | 12.4 |
| 2.0 | 4.83 | 4.33 | 4.37 | -0.18 | -0.30 | 0.07 | 0.00 | 0.00 | 0.00 | 0.00 | 0.00 | 0.00 | 2.124 | 0.000 | 0.00 | 12.9 |
| 2.4 | 5.03 | 4.50 | 4.53 | -0.18 | -0.32 | 0.08 | 0.00 | 0.00 | 0.00 | 0.00 | 0.00 | 0.00 | 2.165 | 0.000 | 0.00 | 13.5 |
| 2.5 | 5.09 | 4.56 | 4.57 | -0.19 | -0.33 | 0.08 | 0.00 | 0.00 | 0.00 | 0.00 | 0.00 | 0.00 | 2.178 | 0.000 | 0.00 | 13.7 |
| 2.6 | 5.16 | 4.62 | 4.63 | -0.19 | -0.33 | 0.08 | 0.00 | 0.00 | 0.00 | 0.00 | 0.00 | 0.00 | 2.192 | 0.000 | 0.00 | 13.9 |
| 2.7 | 5.24 | 4.69 | 4.68 | -0.19 | -0.34 | 0.08 | 0.00 | 0.00 | 0.00 | 0.00 | 0.00 | 0.00 | 2.207 | 0.000 | 0.00 | 14.1 |
| 2.8 | 5.32 | 4.77 | 4.75 | -0.20 | -0.35 | 0.08 | 0.00 | 0.00 | 0.00 | 0.00 | 0.00 | 0.00 | 2.224 | 0.000 | 0.00 | 14.4 |
| 2.9 | 5.42 | 4.86 | 4.81 | -0.20 | -0.36 | 0.08 | 0.00 | 0.00 | 0.00 | 0.00 | 0.00 | 0.00 | 2.242 | 0.000 | 0.00 | 14.6 |
| 3.0 | 5.52 | 4.95 | 4.89 | -0.20 | -0.37 | 0.08 | 0.00 | 0.00 | 0.00 | 0.00 | 0.00 | 0.00 | 2.264 | 0.000 | 0.00 | 14.9 |
| 3.1 | 5.65 | 5.07 | 4.98 | -0.20 | -0.38 | 0.08 | 0.00 | 0.00 | 0.00 | 0.00 | 0.00 | 0.00 | 2.288 | 0.000 | 0.00 | 15.3 |
| 3.2 | 5.80 | 5.21 | 5.08 | -0.20 | -0.39 | 0.08 | 0.00 | 0.00 | 0.00 | 0.00 | 0.00 | 0.00 | 2.316 | 0.000 | 0.00 | 15.7 |
| 3.3 | 6.01 | 5.38 | 5.21 | -0.20 | -0.41 | 0.09 | 0.00 | 0.00 | 0.00 | 0.00 | 0.00 | 0.00 | 2.352 | 0.000 | 0.00 | 16.2 |
| 3.4 | 6.41 | 5.61 | 5.41 | -0.19 | -0.43 | 0.09 | 0.06 | 0.00 | 0.01 | 0.00 | 0.00 | 0.00 | 2.411 | 0.006 | 0.19 | 17.0 |
| 3.5 | 6.70 | 5.90 | 5.62 | -0.20 | -0.46 | 0.13 | 0.74 | 0.11 | 0.25 | 0.01 | -0.01 | 0.04 | 2.466 | 0.074 | 2.62 | 17.9 |
| 3.6 | 6.02 | 6.15 | 5.43 | -0.13 | -0.46 | 0.03 | 0.64 | 0.18 | 0.37 | -0.03 | -0.19 | 0.04 | 2.424 | 0.082 | 3.00 | 17.3 |
| 3.7 | 6.39 | 6.76 | 5.63 | -0.10 | -0.44 | 0.06 | 0.29 | 0.17 | 0.13 | 0.09 | -0.05 | 0.03 | 2.502 | 0.040 | 1.51 | 18.4 |
| 3.8 | 6.74 | 7.80 | 5.85 | 0.04 | -0.40 | 0.04 | 0.41 | 1.05 | 0.13 | 0.31 | -0.10 | -0.03 | 2.609 | 0.102 | 3.91 | 19.9 |
| 3.9 | 7.26 | 7.55 | 6.23 | -0.33 | -0.40 | 0.05 | 0.40 | 3.44 | 0.27 | 0.70 | 0.01 | 0.07 | 2.661 | 0.257 | 10.17 | 21.4 |
| 4.0 | 7.91 | 6.00 | 6.53 | -0.52 | -0.53 | 0.01 | 0.87 | 3.10 | 0.52 | 0.59 | 0.03 | -0.02 | 2.626 | 0.286 | 11.58 | 21.1 |
| 4.1 | 8.10 | 5.10 | 6.63 | -1.29 | -0.55 | -0.07 | 1.87 | 3.25 | 0.94 | 0.66 | -0.14 | 0.00 | 2.601 | 0.388 | 16.11 | 21.3 |
| 4.2 | 7.78 | 4.59 | 6.58 | -1.61 | -0.41 | -0.13 | 2.09 | 2.67 | 1.09 | -0.39 | -0.05 | -0.04 | 2.542 | 0.383 | 16.32 | 19.8 |
| 4.3 | 8.03 | 4.75 | 7.09 | -0.99 | -0.39 | -0.25 | 2.43 | 1.90 | 1.43 | -0.70 | -0.06 | -0.25 | 2.600 | 0.369 | 16.10 | 20.2 |
| 4.4 | 8.04 | 5.31 | 6.77 | -0.88 | -0.20 | 0.00 | 3.12 | 1.77 | 1.85 | -1.02 | 0.25 | -0.64 | 2.625 | 0.428 | 19.08 | 20.9 |
| 4.5 | 7.50 | 5.37 | 6.64 | -0.33 | -0.89 | 0.61 | 4.60 | 2.31 | 2.21 | -1.27 | 0.33 | -0.57 | 2.616 | 0.580 | 26.47 | 21.9 |
| 4.6 | 6.56 | 5.80 | 6.60 | 0.31 | -0.94 | 0.42 | 4.99 | 2.54 | 2.58 | -1.05 | -0.28 | 0.08 | 2.597 | 0.649 | 30.26 | 22.3 |
| 4.7 | 5.05 | 5.22 | 6.31 | 0.45 | -1.08 | 0.47 | 4.11 | 2.47 | 2.16 | -0.30 | 0.20 | -0.16 | 2.427 | 0.600 | 28.60 | 20.3 |
| 4.8 | 5.53 | 5.92 | 7.01 | -0.02 | -0.97 | 0.32 | 3.62 | 2.60 | 2.63 | -0.28 | -0.21 | 0.13 | 2.548 | 0.579 | 28.16 | 21.2 |
| 4.9 | 5.77 | 5.89 | 6.80 | 0.08 | -1.02 | 0.33 | 3.11 | 3.12 | 2.87 | -0.24 | -0.13 | -0.13 | 2.551 | 0.595 | 29.55 | 21.3 |
| 5.0 | 6.01 | 5.76 | 6.68 | -0.24 | -1.08 | 0.53 | 3.41 | 3.55 | 3.52 | -0.06 | -0.25 | -0.04 | 2.572 | 0.679 | 34.42 | 22.1 |
| 5.1 | 6.41 | 5.86 | 6.33 | -0.17 | -1.06 | 0.37 | 3.34 | 3.79 | 3.06 | -0.25 | -0.30 | 0.18 | 2.576 | 0.660 | 34.11 | 22.0 |
| 5.2 | 6.48 | 5.82 | 6.89 | 0.14 | -1.05 | 0.28 | 4.03 | 4.68 | 3.06 | -0.45 | -0.62 | -0.10 | 2.636 | 0.744 | 39.21 | 23.5 |
| 5.3 | 6.01 | 5.13 | 7.55 | 0.17 | -1.08 | 0.48 | 4.34 | 4.77 | 3.97 | 0.15 | -0.43 | -0.02 | 2.630 | 0.829 | 44.53 | 24.2 |
| 5.4 | 5.79 | 4.39 | 7.07 | -0.54 | -1.11 | 0.72 | 4.17 | 5.39 | 5.15 | 0.44 | -0.74 | -0.19 | 2.579 | 0.951 | 52.05 | 25.0 |
| 5.5 | 5.90 | 3.23 | 6.48 | -0.64 | -1.08 | 0.91 | 3.98 | 5.33 | 5.58 | -0.08 | -0.92 | 0.12 | 2.489 | 0.996 | 55.55 | 24.8 |
| 5.6 | 5.94 | 2.66 | 5.48 | -0.64 | -0.82 | 0.64 | 4.36 | 4.33 | 5.30 | -0.24 | -0.74 | 0.71 | 2.378 | 0.980 | 55.62 | 23.3 |
| 5.7 | 5.97 | 2.67 | 5.15 | -0.35 | -1.31 | 0.08 | 4.46 | 3.76 | 5.14 | -0.32 | -0.67 | 0.30 | 2.345 | 0.950 | 54.87 | 22.5 |
| 5.8 | 6.67 | 2.65 | 5.39 | -0.73 | -1.84 | 0.52 | 5.01 | 3.50 | 4.81 | -0.18 | -0.88 | 0.19 | 2.400 | 0.925 | 54.39 | 22.6 |
| 5.9 | 5.86 | 2.54 | 5.20 | -0.66 | -1.58 | 0.46 | 6.95 | 3.48 | 6.19 | -0.23 | -2.06 | 0.43 | 2.418 | 1.146 | 68.51 | 24.5 |
| 6.0 | 4.95 | 2.77 | 4.72 | -0.70 | -0.61 | 0.50 | 5.92 | 3.36 | 6.26 | -0.53 | -2.34 | 0.81 | 2.322 | 1.115 | 67.81 | 23.3 |
| 6.1 | 5.13 | 3.08 | 3.55 | -0.60 | -0.05 | 0.24 | 6.12 | 2.84 | 6.31 | -0.76 | -1.82 | 0.52 | 2.274 | 1.120 | 69.23 | 23.1 |
| 6.2 | 4.32 | 2.98 | 1.93 | -0.14 | 0.24 | -0.40 | 6.78 | 3.17 | 7.08 | -0.75 | -1.71 | 0.79 | 2.184 | 1.300 | 81.68 | 25.4 |
| 6.3 | 3.87 | 2.89 | 2.91 | -0.39 | 0.19 | -0.07 | 6.74 | 3.30 | 6.55 | -0.74 | -1.27 | 0.13 | 2.193 | 1.261 | 80.51 | 24.8 |
| 6.4 | 3.83 | 3.11 | 2.40 | -0.21 | -0.12 | 0.40 | 6.60 | 3.26 | 6.25 | -0.64 | -1.53 | 0.11 | 2.159 | 1.244 | 80.68 | 24.4 |
| 6.5 | 3.39 | 3.05 | 2.60 | -0.15 | 0.35 | 0.60 | 7.13 | 3.27 | 6.06 | -0.84 | -2.00 | 0.60 | 2.153 | 1.274 | 83.95 | 24.5 |
| 6.6 | 3.08 | 3.28 | 2.16 | -0.40 | 0.53 | 0.30 | 7.24 | 3.52 | 6.08 | -0.46 | -1.60 | 0.96 | 2.137 | 1.314 | 87.87 | 25.4 |
| 6.7 | 2.97 | 3.33 | 1.70 | -0.34 | 0.68 | -0.08 | 6.72 | 3.17 | 5.15 | -1.36 | -1.30 | 0.88 | 2.042 | 1.227 | 83.31 | 23.5 |
| 6.8 | 2.24 | 2.86 | 1.75 | 0.39 | 0.89 | -0.21 | 7.35 | 3.79 | 5.65 | -1.06 | -1.31 | 1.26 | 2.041 | 1.371 | 94.51 | 25.9 |
| 6.9 | 1.72 | 2.94 | 0.68 | 0.02 | 0.71 | -0.61 | 7.36 | 3.73 | 5.43 | -0.53 | -0.86 | 0.82 | 1.945 | 1.415 | 98.96 | 27.0 |
| 7.0 | 1.33 | 2.60 | 0.85 | 0.04 | 0.42 | -0.54 | 7.39 | 3.86 | 4.96 | -0.96 | -1.41 | 0.59 | 1.901 | 1.421 | 100.80 | 26.4 |
| 7.1 | 0.80 | 2.94 | 0.34 | 0.22 | 0.55 | -0.68 | 6.41 | 4.00 | 4.71 | -1.05 | -1.04 | 0.37 | 1.814 | 1.390 | 99.99 | 26.6 |
| 7.2 | 0.40 | 2.41 | 0.59 | 0.13 | 0.64 | -0.44 | 6.25 | 4.02 | 3.83 | -1.14 | -1.25 | 0.16 | 1.727 | 1.360 | 99.27 | 25.0 |
| 7.3 | -0.25 | 1.94 | 1.04 | 0.51 | 0.82 | -0.36 | 5.55 | 3.65 | 3.84 | -0.85 | -1.09 | 0.32 | 1.636 | 1.329 | 98.36 | 24.6 |
| 7.4 | -0.43 | 1.72 | 0.63 | 0.79 | 1.21 | -0.30 | 5.09 | 3.68 | 3.64 | -0.83 | -1.09 | 0.30 | 1.554 | 1.332 | 99.87 | 24.9 |
| 7.5 | -0.67 | 2.04 | 0.76 | 0.86 | 1.34 | -0.49 | 4.54 | 3.51 | 3.41 | -0.40 | -0.86 | 0.26 | 1.516 | 1.260 | 95.80 | 24.7 |
| 7.6 | -0.41 | 1.55 | 0.78 | 0.42 | 1.28 | -0.33 | 4.09 | 3.48 | 3.51 | -0.45 | -0.81 | 0.19 | 1.482 | 1.247 | 96.07 | 23.9 |
| 7.7 | -0.29 | 1.56 | 0.55 | 0.50 | 1.44 | -0.38 | 3.83 | 3.37 | 3.09 | -0.38 | -0.52 | 0.09 | 1.430 | 1.199 | 93.59 | 23.7 |
| 7.8 | -0.03 | 1.49 | 0.97 | 0.53 | 1.26 | -0.44 | 3.76 | 3.02 | 3.07 | -0.52 | -0.18 | 0.18 | 1.447 | 1.134 | 89.67 | 22.1 |
| 7.9 | -0.12 | 1.56 | 1.03 | 0.80 | 1.08 | -0.44 | 3.76 | 3.10 | 3.12 | -0.37 | -0.28 | -0.03 | 1.458 | 1.141 | 91.37 | 22.4 |
| 8.0 | 0.22 | 1.88 | 1.21 | 0.58 | 1.23 | -0.33 | 3.49 | 2.82 | 2.78 | -0.42 | -0.17 | 0.08 | 1.471 | 1.030 | 83.49 | 20.2 |
| 8.1 | 0.36 | 1.77 | 1.32 | 0.75 | 0.88 | -0.28 | 3.02 | 2.96 | 2.83 | -0.17 | 0.16 | -0.02 | 1.467 | 1.001 | 82.17 | 19.5 |
| 8.2 | 0.19 | 1.41 | 1.59 | 0.58 | 0.90 | -0.31 | 3.22 | 3.08 | 2.96 | -0.19 | -0.03 | 0.04 | 1.472 | 1.049 | 87.19 | 20.2 |
| 8.3 | 0.58 | 1.60 | 1.72 | 0.59 | 0.69 | -0.29 | 3.04 | 2.97 | 3.05 | -0.09 | 0.18 | 0.03 | 1.515 | 0.997 | 83.84 | 18.7 |
| 8.4 | 0.63 | 1.54 | 1.62 | 0.59 | 0.59 | -0.22 | 2.93 | 2.66 | 3.20 | -0.06 | -0.04 | -0.08 | 1.492 | 0.982 | 83.62 | 18.0 |
| 8.5 | 0.55 | 1.59 | 1.18 | 0.52 | 0.54 | -0.13 | 3.19 | 2.71 | 3.78 | 0.04 | -0.15 | -0.07 | 1.504 | 1.074 | 92.50 | 19.6 |
| 8.6 | 0.54 | 1.70 | 0.90 | 0.49 | 0.80 | -0.13 | 2.93 | 2.86 | 3.54 | 0.10 | -0.07 | 0.05 | 1.471 | 1.057 | 92.15 | 19.8 |
| 8.7 | 0.67 | 1.43 | 0.56 | 0.42 | 0.59 | -0.11 | 2.75 | 2.43 | 3.15 | -0.01 | 0.05 | 0.07 | 1.379 | 1.007 | 88.80 | 18.2 |
| 8.8 | 0.67 | 1.73 | 0.60 | 0.45 | 0.66 | -0.15 | 3.01 | 2.61 | 3.19 | -0.09 | -0.06 | 0.14 | 1.433 | 1.025 | 91.42 | 18.9 |
| 8.9 | 0.71 | 1.72 | 0.61 | 0.51 | 0.66 | -0.24 | 3.00 | 2.43 | 3.02 | 0.07 | -0.21 | 0.10 | 1.416 | 0.995 | 89.74 | 18.2 |
| 9.0 | 0.73 | 1.96 | 0.60 | 0.44 | 0.79 | -0.24 | 2.74 | 2.36 | 2.74 | 0.14 | 0.02 | -0.02 | 1.402 | 0.932 | 85.05 | 17.6 |
| 9.1 | 0.86 | 2.21 | 0.52 | 0.41 | 0.71 | -0.16 | 2.85 | 2.51 | 2.75 | 0.11 | 0.17 | 0.04 | 1.441 | 0.938 | 86.48 | 17.8 |
| 9.2 | 0.77 | 2.32 | 0.68 | 0.48 | 0.56 | -0.24 | 3.05 | 3.07 | 2.60 | 0.21 | 0.26 | 0.08 | 1.488 | 0.977 | 91.09 | 18.4 |
| 9.3 | 0.77 | 2.23 | 0.60 | 0.34 | 0.57 | -0.26 | 2.82 | 3.48 | 2.48 | 0.34 | 0.21 | 0.03 | 1.477 | 0.990 | 93.36 | 18.6 |
| 9.4 | 0.79 | 1.34 | 0.76 | 0.18 | 0.44 | -0.27 | 2.70 | 3.37 | 2.46 | 0.25 | 0.23 | -0.04 | 1.408 | 1.010 | 96.21 | 18.0 |
| 9.5 | 0.93 | 1.13 | 0.71 | 0.11 | 0.47 | -0.20 | 2.90 | 2.65 | 2.38 | 0.17 | 0.13 | -0.04 | 1.365 | 0.968 | 93.22 | 16.9 |
| 9.6 | 0.64 | 1.51 | 0.74 | 0.12 | 0.48 | -0.15 | 2.83 | 2.53 | 2.39 | 0.06 | 0.13 | -0.01 | 1.364 | 0.947 | 92.14 | 16.6 |
| 9.7 | 0.74 | 1.87 | 0.72 | 0.22 | 0.46 | -0.31 | 2.80 | 2.50 | 2.36 | 0.01 | 0.20 | 0.05 | 1.396 | 0.915 | 89.94 | 16.3 |
| 9.8 | 0.85 | 2.20 | 0.85 | 0.33 | 0.44 | -0.23 | 2.80 | 3.12 | 2.25 | 0.12 | 0.17 | -0.10 | 1.469 | 0.927 | 92.10 | 16.6 |
| 9.9 | 0.64 | 1.61 | 0.80 | 0.21 | 0.52 | -0.22 | 2.72 | 3.18 | 2.17 | 0.16 | 0.17 | -0.07 | 1.395 | 0.964 | 96.69 | 17.2 |
| 10.0 | 0.66 | 1.28 | 0.86 | 0.15 | 0.50 | -0.27 | 2.77 | 3.38 | 2.14 | 0.16 | 0.29 | -0.15 | 1.388 | 0.996 | 100.97 | 17.7 |
| 10.1 | 0.63 | 1.17 | 0.92 | 0.11 | 0.34 | -0.21 | 2.81 | 3.08 | 2.20 | 0.15 | 0.32 | -0.10 | 1.370 | 0.984 | 100.78 | 17.0 |
| 10.2 | 0.42 | 0.94 | 0.90 | 0.04 | 0.32 | -0.16 | 2.74 | 3.00 | 2.21 | 0.21 | 0.22 | -0.23 | 1.324 | 1.001 | 103.48 | 17.4 |
| 10.3 | 0.54 | 1.15 | 0.93 | 0.07 | 0.37 | -0.09 | 2.46 | 2.84 | 2.04 | 0.01 | 0.22 | -0.17 | 1.317 | 0.929 | 96.95 | 15.8 |
| 10.4 | 0.66 | 0.99 | 1.03 | 0.01 | 0.31 | -0.11 | 2.61 | 2.82 | 2.28 | 0.07 | 0.16 | -0.11 | 1.344 | 0.956 | 100.78 | 16.3 |
| 10.5 | 0.61 | 1.12 | 0.90 | 0.10 | 0.34 | -0.32 | 2.58 | 2.93 | 2.28 | -0.05 | 0.30 | -0.21 | 1.345 | 0.965 | 102.70 | 16.8 |
| 10.6 | 0.63 | 1.00 | 0.97 | 0.17 | 0.31 | -0.07 | 2.85 | 2.97 | 2.14 | -0.01 | 0.35 | -0.34 | 1.353 | 0.981 | 105.42 | 16.7 |
| 10.7 | 0.52 | 0.85 | 1.10 | 0.11 | 0.18 | 0.00 | 2.67 | 2.83 | 2.22 | 0.08 | 0.39 | -0.31 | 1.327 | 0.968 | 105.00 | 16.4 |
| 10.8 | 0.55 | 1.05 | 0.96 | 0.16 | 0.11 | 0.09 | 2.75 | 2.97 | 2.30 | -0.07 | 0.32 | -0.34 | 1.353 | 0.988 | 108.17 | 16.8 |
| 10.9 | 0.59 | 0.77 | 1.06 | 0.23 | 0.02 | 0.14 | 2.82 | 3.08 | 2.45 | 0.20 | 0.22 | -0.19 | 1.362 | 1.022 | 112.90 | 17.8 |
| 11.0 | 0.31 | 0.52 | 0.85 | 0.12 | 0.04 | 0.17 | 2.90 | 2.81 | 2.46 | 0.11 | 0.14 | 0.00 | 1.293 | 1.054 | 117.53 | 18.9 |
| 11.1 | 0.20 | 0.57 | 0.75 | 0.20 | 0.06 | 0.03 | 2.53 | 2.66 | 2.31 | -0.02 | 0.20 | 0.06 | 1.236 | 1.011 | 113.76 | 18.0 |
| 11.2 | 0.11 | 0.46 | 0.82 | 0.13 | 0.14 | 0.04 | 2.56 | 2.64 | 2.23 | 0.31 | 0.07 | -0.04 | 1.222 | 1.014 | 115.09 | 18.3 |
| 11.3 | 0.03 | 0.50 | 0.77 | -0.02 | 0.14 | -0.07 | 2.65 | 2.73 | 2.59 | -0.05 | 0.31 | -0.06 | 1.251 | 1.064 | 121.82 | 19.4 |
| 11.4 | 0.12 | 0.54 | 0.79 | 0.14 | -0.02 | -0.02 | 2.41 | 2.64 | 2.49 | 0.08 | 0.21 | -0.03 | 1.234 | 1.019 | 117.72 | 18.3 |
| 11.5 | -0.12 | 0.34 | 0.33 | 0.00 | -0.02 | 0.12 | 2.45 | 2.57 | 2.32 | 0.11 | -0.01 | -0.10 | 1.149 | 1.066 | 124.25 | 20.2 |
| 11.6 | -0.15 | 0.18 | 0.49 | 0.12 | 0.05 | 0.17 | 2.17 | 2.48 | 2.35 | 0.02 | 0.05 | 0.06 | 1.121 | 1.041 | 122.37 | 20.1 |
| 11.7 | 0.02 | 0.22 | 0.27 | -0.02 | 0.05 | 0.00 | 2.07 | 2.25 | 2.28 | 0.14 | 0.04 | 0.17 | 1.090 | 1.009 | 119.65 | 19.1 |
| 11.8 | -0.13 | 0.44 | 0.32 | 0.05 | 0.20 | -0.02 | 2.09 | 2.09 | 2.10 | 0.02 | 0.01 | 0.02 | 1.075 | 0.973 | 116.35 | 18.5 |
| 11.9 | -0.05 | 0.41 | 0.37 | 0.14 | 0.19 | -0.06 | 1.90 | 2.19 | 2.03 | 0.02 | 0.14 | 0.07 | 1.073 | 0.952 | 114.83 | 18.0 |
| 12.0 | -0.03 | 0.40 | 0.32 | 0.11 | 0.13 | 0.02 | 1.92 | 2.22 | 1.95 | 0.10 | 0.10 | -0.06 | 1.065 | 0.951 | 115.71 | 17.9 |
| 12.1 | 0.06 | 0.31 | 0.22 | -0.06 | 0.12 | 0.04 | 1.90 | 2.22 | 1.97 | 0.11 | 0.10 | 0.06 | 1.058 | 0.959 | 117.57 | 18.0 |
| 12.2 | 0.02 | 0.24 | 0.25 | 0.05 | 0.08 | -0.07 | 1.84 | 2.07 | 1.89 | 0.06 | 0.11 | -0.03 | 1.028 | 0.940 | 116.28 | 17.9 |
| 12.3 | 0.01 | 0.09 | 0.20 | -0.01 | 0.04 | -0.08 | 1.76 | 2.05 | 1.79 | 0.01 | 0.10 | 0.07 | 0.993 | 0.941 | 117.28 | 18.3 |
| 12.4 | 0.16 | 0.15 | 0.39 | 0.08 | 0.03 | 0.06 | 1.62 | 1.95 | 1.80 | 0.07 | 0.04 | 0.03 | 1.009 | 0.886 | 111.38 | 16.4 |
| 12.5 | 0.20 | 0.32 | 0.46 | 0.08 | 0.17 | -0.02 | 1.66 | 1.81 | 1.78 | 0.09 | 0.07 | 0.10 | 1.027 | 0.852 | 107.97 | 15.3 |
| 12.6 | 0.22 | 0.31 | 0.26 | 0.00 | 0.04 | -0.05 | 1.77 | 1.80 | 1.76 | 0.08 | 0.06 | -0.03 | 1.015 | 0.877 | 111.99 | 16.0 |
| 12.7 | 0.20 | 0.18 | 0.26 | 0.01 | 0.09 | 0.01 | 1.71 | 1.71 | 1.68 | -0.01 | 0.04 | 0.06 | 0.981 | 0.866 | 111.47 | 16.1 |
| 12.8 | 0.04 | 0.24 | 0.33 | -0.02 | 0.07 | -0.05 | 1.70 | 1.70 | 1.60 | 0.03 | 0.02 | 0.08 | 0.971 | 0.859 | 111.38 | 16.0 |
| 12.9 | 0.12 | 0.25 | 0.26 | -0.01 | 0.09 | -0.12 | 1.76 | 1.68 | 1.61 | 0.02 | -0.02 | 0.08 | 0.976 | 0.862 | 112.70 | 16.0 |
| 13.0 | -0.06 | 0.22 | 0.28 | 0.03 | 0.14 | -0.07 | 1.67 | 1.63 | 1.48 | -0.06 | 0.00 | 0.04 | 0.935 | 0.853 | 112.43 | 16.5 |
| 13.1 | -0.03 | 0.26 | 0.47 | 0.02 | 0.13 | -0.06 | 1.49 | 1.55 | 1.42 | 0.02 | -0.01 | 0.01 | 0.932 | 0.797 | 105.80 | 15.0 |
| 13.2 | 0.01 | 0.28 | 0.25 | 0.10 | 0.28 | -0.12 | 1.39 | 1.46 | 1.36 | -0.04 | 0.02 | 0.06 | 0.893 | 0.786 | 105.18 | 15.5 |
| 13.3 | 0.06 | 0.35 | 0.44 | 0.05 | 0.26 | -0.11 | 1.39 | 1.37 | 1.33 | -0.03 | 0.06 | -0.01 | 0.914 | 0.745 | 100.36 | 13.9 |
| 13.5 | 0.06 | 0.43 | 0.40 | 0.12 | 0.20 | -0.05 | 1.24 | 1.38 | 1.27 | 0.03 | 0.16 | -0.01 | 0.902 | 0.720 | 98.46 | 13.6 |
| 14.0 | 0.35 | 0.73 | 0.73 | 0.05 | 0.11 | -0.09 | 1.05 | 1.30 | 1.23 | 0.05 | 0.25 | -0.09 | 0.985 | 0.607 | 86.07 | 9.1 |
| 14.5 | 0.50 | 0.66 | 0.75 | 0.03 | 0.03 | -0.08 | 1.03 | 1.26 | 1.14 | 0.02 | 0.17 | -0.02 | 0.986 | 0.581 | 85.46 | 8.0 |
| 15.0 | 0.58 | 0.72 | 0.90 | 0.06 | 0.02 | -0.08 | 0.97 | 1.09 | 1.11 | 0.04 | 0.11 | -0.06 | 1.004 | 0.527 | 80.13 | 6.6 |
| 15.5 | 0.72 | 0.90 | 0.92 | 0.04 | -0.03 | -0.08 | 1.06 | 1.03 | 1.09 | 0.01 | 0.08 | -0.08 | 1.051 | 0.504 | 79.23 | 5.8 |
| 16.0 | 0.82 | 0.98 | 1.14 | 0.01 | 0.09 | 0.07 | 1.06 | 1.52 | 1.44 | 0.07 | 0.16 | -0.08 | 1.149 | 0.583 | 94.57 | 7.4 |
| 16.5 | 0.87 | 0.90 | 0.25 | 0.02 | -0.20 | 0.36 | 1.25 | 1.47 | 1.64 | 0.02 | 0.17 | -0.11 | 1.067 | 0.682 | 114.14 | 10.9 |
| 17.0 | 0.71 | 0.42 | 0.48 | 0.00 | 0.01 | -0.06 | 1.04 | 1.29 | 1.38 | -0.03 | 0.10 | 0.00 | 0.970 | 0.637 | 109.72 | 9.6 |
| 17.5 | 0.85 | 0.65 | 0.75 | 0.00 | -0.09 | 0.02 | 1.10 | 1.05 | 0.98 | -0.07 | 0.09 | 0.01 | 1.008 | 0.517 | 91.75 | 6.3 |
| 18.0 | 0.88 | 0.86 | 0.82 | 0.09 | -0.16 | 0.00 | 1.12 | 1.07 | 1.16 | 0.03 | 0.01 | 0.02 | 1.062 | 0.525 | 95.79 | 6.3 |
| 18.5 | 0.89 | 0.82 | 0.83 | 0.04 | -0.12 | 0.03 | 1.19 | 1.13 | 1.07 | 0.06 | -0.03 | 0.00 | 1.063 | 0.532 | 99.78 | 6.4 |
| 19.0 | 0.97 | 1.02 | 1.01 | 0.04 | -0.09 | -0.03 | 1.23 | 1.22 | 1.18 | 0.05 | -0.02 | -0.01 | 1.134 | 0.534 | 102.83 | 6.3 |
| 19.5 | 0.69 | 0.74 | 0.84 | 0.02 | -0.03 | 0.06 | 1.37 | 1.31 | 1.26 | 0.06 | 0.00 | -0.02 | 1.065 | 0.615 | 121.63 | 8.3 |
| 20.0 | 0.68 | 0.72 | 0.95 | -0.02 | -0.08 | -0.09 | 1.35 | 1.27 | 1.36 | -0.04 | -0.09 | 0.04 | 1.077 | 0.615 | 124.70 | 8.3 |
| 20.5 | 0.53 | 0.70 | 0.79 | 0.10 | -0.07 | -0.03 | 1.35 | 1.36 | 1.41 | 0.02 | -0.07 | 0.01 | 1.049 | 0.654 | 135.92 | 9.4 |
| 21.0 | 0.20 | 0.66 | 0.54 | 0.05 | 0.02 | 0.02 | 1.25 | 1.29 | 1.43 | -0.01 | -0.06 | -0.04 | 0.966 | 0.685 | 145.75 | 11.2 |
| 21.5 | 0.41 | 0.36 | 0.31 | -0.05 | 0.06 | 0.01 | 1.14 | 1.23 | 1.32 | 0.10 | 0.02 | 0.00 | 0.905 | 0.679 | 147.97 | 11.5 |
| 22.0 | 0.38 | 0.43 | 0.30 | -0.03 | 0.02 | 0.03 | 1.09 | 1.16 | 1.26 | -0.02 | -0.01 | -0.03 | 0.893 | 0.655 | 145.94 | 11.0 |
| 22.5 | 0.40 | 0.44 | 0.37 | 0.01 | 0.00 | 0.04 | 1.10 | 1.14 | 1.23 | 0.00 | -0.02 | 0.00 | 0.901 | 0.641 | 146.08 | 10.4 |
| 23.0 | 0.43 | 0.37 | 0.31 | 0.03 | 0.02 | 0.03 | 1.21 | 1.15 | 1.22 | -0.01 | -0.09 | 0.06 | 0.899 | 0.663 | 154.62 | 11.2 |

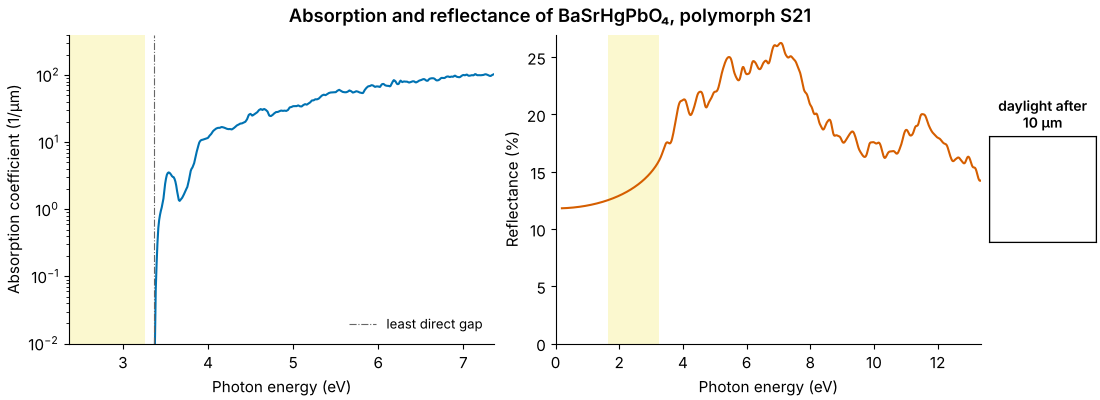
The absorption coefficient of the mean permittivity (left), and the reflectance face on as a mean over polarisations, smoothed by 0.05 eV (middle), moved up by 0.62 eV to HSE06's gap. Yellow marks the visible range. The square is the colour of daylight after 10 µm of the crystal, with no loss to reflection.

Daylight that has passed 10 µm of the crystal has the CIELAB coordinates L* 100, a* 0, b* 0, which is colourless. With no shift it has L* 100, a* -14, b* 29, which is yellow-green. Daylight and the eye are the CIE's standards, D65 and the observer of 1931. Excitons, which are left out, absorb below the gap, and so could colour it.

These are the most prominent peaks of the mean ε₂ between bands below 13 eV, after smoothing by 0.1 eV. The shares are those of the transitions within 0.25 eV of each, by the shells on which they start and end.

| Energy (eV) | ε₂ | Largest shares |
| --- | --- | --- |
| 6.22 | 5.45 | O p → O p 25%, O p → Pb p 13% and O p → Hg p 8% |

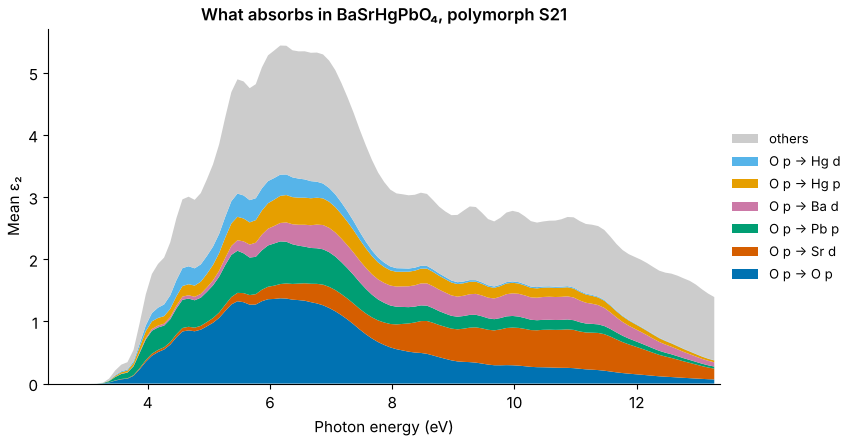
The mean ε₂, moved up by 0.62 eV to HSE06's gap, smoothed by 0.1 eV and split by the shells on which its transitions start and end. The shares are those at the coarser mesh's points, by the states' weights in the atoms' spheres.

#### Energy loss and films

A fast electron loses energy in proportion to −Im(1/ε), which peaks at a plasmon, where ε₁ passes through zero. A peak at which ε₁ stays far from zero comes from transitions between bands, and the main plasmon can lie above the range shown. Local fields, which are left out, move such peaks, and transitions above 30 eV count here only by their static part. The curve is highest near the end of its range, and isn't reliable there, since local fields can damp such a rise strongly and the calculated bands are running out.

A free-standing film of thickness d passes the share |(1 − r²) e^(iδ) / (1 − r² e^(2iδ))|² of the light, with r = (√ε − 1)/(√ε + 1) and δ = 2π √ε d/λ. The table gives it in %, for the mean permittivity.

| Wavelength (nm) | 50 nm | 200 nm | 1000 nm |
| --- | --- | --- | --- |
| 193 | 1.4 | 0.0 | 0.0 |
| 248 | 12.4 | 0.1 | 0.0 |
| 355 | 53.9 | 44.9 | 7.6 |
| 405 | 55.1 | 70.3 | 70.4 |
| 486 | 57.9 | 79.2 | 99.9 |
| 589 | 63.7 | 59.7 | 75.0 |
| 656 | 67.3 | 70.4 | 60.4 |
| 1064 | 82.8 | 79.4 | 93.7 |
| 1550 | 90.8 | 62.0 | 67.5 |
| 2500 | 96.2 | 68.9 | 66.7 |

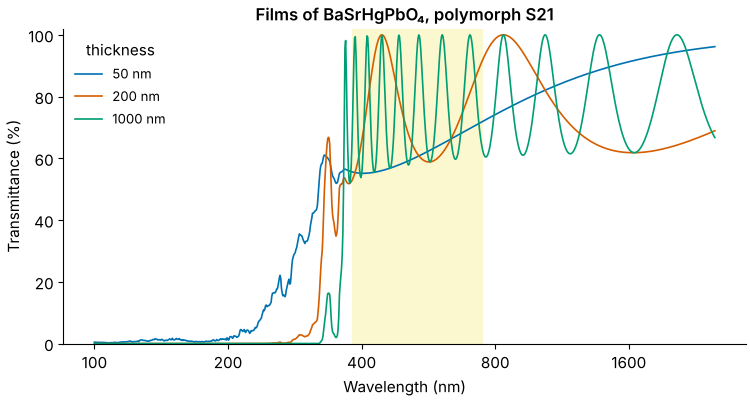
The transmittance of free-standing films of fine grains, with their interference fringes, moved up by 0.62 eV to HSE06's gap. Yellow marks the visible range.

#### Refractive index

Under the gap the principal indices are the roots of the tensor's eigenvalues, and the birefringence is the greatest less the least. The lattice's part, which lowers the index in the infrared, is left out.

| Wavelength (nm) | Least | Middle | Greatest | Mean | Birefringence |
| --- | --- | --- | --- | --- | --- |
| 405 | 2.185 | 2.228 | 2.414 | 2.276 | 0.229 |
| 486 | 2.107 | 2.130 | 2.311 | 2.183 | 0.204 |
| 589 | 2.062 | 2.078 | 2.254 | 2.132 | 0.192 |
| 656 | 2.046 | 2.060 | 2.233 | 2.113 | 0.187 |
| 1064 | 2.008 | 2.017 | 2.185 | 2.070 | 0.176 |
| 1550 | 1.997 | 2.005 | 2.170 | 2.057 | 0.173 |
| 2500 | 1.991 | 1.999 | 2.163 | 2.051 | 0.172 |
| 5000 | 1.988 | 1.996 | 2.159 | 2.048 | 0.171 |

The Abbe number is (n₅₈₉ − 1)/(n₄₈₆ − n₆₅₆) = 1.1316/0.06971 = 16. Infrared phonons and excitons, which are missing, would both lower it.

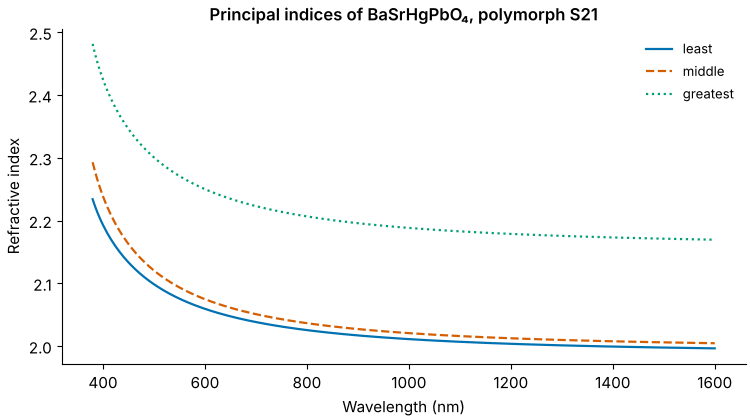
The three principal refractive indices where the crystal doesn't absorb by direct transitions, moved up by 0.62 eV to HSE06's gap. The lattice's part is left out.

Up to 2.52 eV the mean permittivity fits Sellmeier's form n² = 2.3695 + 1.8258 λ²/(λ² − 0.05665), with λ in µm, and misses by 2.6e-04 as a root mean square. From it come the group index, n − λ dn/dλ, and the dispersion of the group velocity, λ³/(2πc²) d²n/dλ². The lattice's part, which turns the dispersion negative in the infrared, is left out.

| Wavelength (nm) | Index | Group index | Dispersion (fs²/mm) |
| --- | --- | --- | --- |
| 589 | 2.133 | 2.333 | 768 |
| 656 | 2.115 | 2.265 | 619 |
| 1064 | 2.072 | 2.120 | 293 |
| 1550 | 2.059 | 2.081 | 186 |
| 2500 | 2.052 | 2.061 | 110 |

#### Excitons

The gap is indirect, so this is the exciton between the two band edges, and not the one that light makes directly. The band structure's run gave the edges' curvatures along x, y and z, as inverse masses in units of the free electron's: 0.315, 0.273, 0.409 for holes and 0.399, 0.625, 0.331 for electrons. Their means are 0.332 and 0.452, so the reduced mass is μ = 1/(0.332 + 0.452) = 1.276. With the electronic permittivity ε = 4.20, the hydrogen model binds an exciton by 13.606 eV × μ/ε² = 986 meV, at a radius of 0.529 Å × ε/μ = 1.7 Å. That radius is under 8 Å, the least at which the model is trusted here, so the number only says that the exciton is tightly bound.

#### As a solar absorber

A film of thickness d with a mirror behind it absorbs the share 1 − exp(−2αd) of each energy in the standard spectrum AM1.5G (ASTM G173, 1000 W/m²), which gives its short-circuit current J. Its dark current is taken as the emission of a perfect absorber with its gap of 3.3117 eV, without spin–orbit coupling, at 300 K: J₀ = 2πq (kT)³ (x² + 2x + 2) exp(−x)/(h³c²) = 1.06e-49 mA/cm², with q the electron's charge and x the gap over kT. So a weak edge lowers the current, and isn't allowed to raise the open-circuit voltage, V = kT ln(J/J₀ + 1)/q. The efficiency is the greatest power on the diode's curve, J × V × the fill factor, over the sunlight's. All the sunlight above the gap would give 0.8 mA/cm² and 2.2%, which is Shockley and Queisser's limit. Defects, reflection and transport are left out.

| Thickness (nm) | J (mA/cm²) | Share of the light above the gap (%) | V (V) | Fill factor | Efficiency (%) |
| --- | --- | --- | --- | --- | --- |
| 50 | 0.14 | 17 | 2.864 | 0.949 | 0.4 |
| 100 | 0.23 | 29 | 2.877 | 0.949 | 0.6 |
| 200 | 0.35 | 44 | 2.888 | 0.949 | 1.0 |
| 500 | 0.50 | 63 | 2.897 | 0.949 | 1.4 |
| 1000 | 0.57 | 72 | 2.901 | 0.949 | 1.6 |
| 2000 | 0.60 | 76 | 2.902 | 0.949 | 1.7 |
| 5000 | 0.63 | 79 | 2.903 | 0.949 | 1.7 |

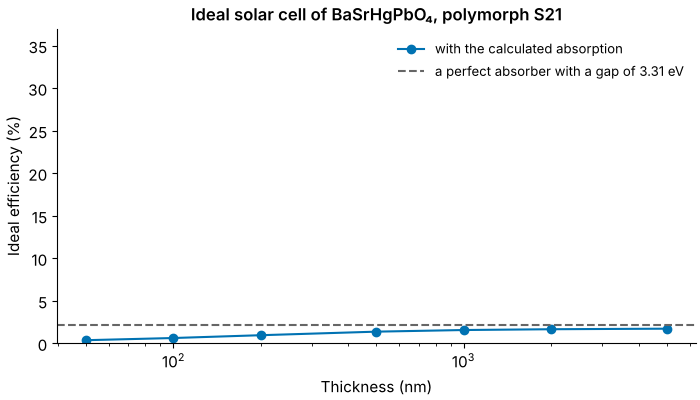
An ideal solar cell's efficiency against the film's thickness, with two passes of the light and a perfect absorber's dark current.

#### Error bars

Each value was found again from the coarser mesh's spectrum, and with the gap raised by its own error bar. Its error bar is the root of the sum of the two changes' squares. That covers the sampling of the Brillouin zone alone, and not along a₃, where both meshes have the same count. The last column has each value with r²SCAN+rVV10's own gap, and so shows how much it hangs on the functional. Neither covers excitons, local fields or the lattice's motion.

|  | Finer mesh | Coarser mesh | Gap raised by its error bar | ± | With no shift |
| --- | --- | --- | --- | --- | --- |
| Mean electronic permittivity after the shift | 4.195 | 4.195 | 4.194 | 0.001 | 4.490 |
| Least principal permittivity | 3.949 | 3.950 | 3.948 | 0.001 | 4.211 |
| Greatest principal permittivity | 4.657 | 4.653 | 4.656 | 0.004 | 5.007 |
| Mean index at 589 nm | 2.1316 | 2.1315 | 2.1312 | 0.0004 | 2.2429 |
| Birefringence at 589 nm without local fields | 0.1916 | 0.1905 | 0.1916 | 0.0012 | 0.2171 |
| Abbe number | 16.2 | 16.3 | 16.3 | 0.1 | 10.3 |
| Energy at which absorption first reaches 1 per µm (eV) | 3.450 | 3.463 | 3.453 | 0.013 | 2.848 |
| Absorption 0.5 eV above the least direct gap (1/µm) | 7.11 | 9.56 | 7.11 | 2.45 | 5.91 |
| Absorption 1 eV above the least direct gap (1/µm) | 18.49 | 18.90 | 18.53 | 0.41 | 15.76 |
| Ideal solar efficiency of a 500 nm film (%) | 1.38 | 1.26 | 1.37 | 0.12 | 5.91 |
| Ideal solar efficiency of a 2 µm film (%) | 1.66 | 1.59 | 1.65 | 0.08 | 7.07 |
| Solar limit of a perfect absorber with the same gap (%) | 2.20 | 2.20 | 2.19 | 0.01 | 8.95 |
| Reflectance at 589 nm (%) | 13.05 | 13.05 | 13.05 | 0.01 | 14.68 |

The error bar of HSE06's gaps is the 0.0024 eV between its two meshes, and covers the mesh alone.

#### Limits

The least gap is 0.05 eV under the least direct one, and absorption between the two, which needs a phonon, is left out.

The shift rests on HSE06. Another hybrid can give another gap, which the error bars don't cover.

The exciton's radius is too small for the hydrogen model, so its binding is only a rough size.

Local fields differ between the axes, so they can change the birefringence by far more than its error bar here. A self-consistent response to a field includes them, and this spectrum doesn't.



Further known sources of error: the limited number of empty bands.

## Carrier masses

The bands are VASP's, in r²SCAN, with a Hubbard U where the polymorph has one.

### Carrier masses of BaSrHgPbO4 (S21)

State S21 stands for the polymorph. Values are also given for S4, which has no share of its own.

### Ordering S21

#### The bands

The cell, in Å, is the one relaxed in r²SCAN+rVV10, with 32 atoms. Tensors below are in its Cartesian frame, directions in square brackets are the nearest short multiples of its vectors, within 8°, and k-points are fractions of its reciprocal vectors.

```
    7.7096    -0.0054    -0.0092
    1.9904     7.4882     0.0020
    1.4299     1.5742    10.9638
```

The density was found in r²SCAN without spin–orbit coupling, in VASP, with plane waves to 500 eV on a 4×4×3 mesh. rVV10, which serves the forces, is left out.

VASP printed these iterations, with the energy, its change and the residuals:

```
       N       E                     dE             d eps       ncg     rms          rms(c)
DAV:   1    -0.770341098773E+03   -0.77034E+03   -0.13315E+01 14488   0.234E+01    0.175E+01
DAV:   2    -0.769844008073E+03    0.49709E+00   -0.18692E+00 17160   0.114E+01    0.108E+01
DAV:   3    -0.769875219406E+03   -0.31211E-01   -0.92869E-01 18160   0.495E+00    0.218E+00
DAV:   4    -0.769849359854E+03    0.25860E-01   -0.13986E-01 17192   0.262E+00    0.166E+00
DAV:   5    -0.769850697473E+03   -0.13376E-02   -0.23017E-02 16072   0.845E-01    0.681E-01
DAV:   6    -0.769850354142E+03    0.34333E-03   -0.28738E-03 14280   0.399E-01    0.287E-01
DAV:   7    -0.769850410969E+03   -0.56827E-04   -0.15359E-03 14472   0.173E-01    0.133E-01
DAV:   8    -0.769850414080E+03   -0.31106E-05   -0.10373E-04  7576   0.988E-02    0.699E-02
DAV:   9    -0.769850414365E+03   -0.28544E-06   -0.16567E-04  8392   0.786E-02    0.533E-02
DAV:  10    -0.769850407457E+03    0.69083E-05   -0.42867E-05  6680   0.661E-02    0.198E-02
DAV:  11    -0.769850410972E+03   -0.35156E-05   -0.19037E-05  6616   0.384E-02
   1 F= -.76985041E+03 E0= -.76985041E+03  d E =-.699127E-44
```

Transport needs the bands' slopes within a few kT of each edge, which a uniform mesh smooths over where a valley is narrow. So the levels were found on a 6×6×4 mesh, and its spacing was then halved, up to three times, wherever a band bends sharply near an edge. That gave 187 distinct k-points, 76 of them on the uniform mesh. 20 valence and 6 conduction bands come within 1.2 eV of the edges, and BoltzTraP2 fitted each by a Fourier series that reaches 82 Å in real space. The density, the levels and the fit took 8194 s on 16 CPUs (AMD EPYC).

These are the levels in eV that VASP returned at the 160 k-points that come nearest to either edge, with the nearest first. V1 is the highest valence level and C1 the lowest conduction level.

| k | V3 | V2 | V1 | C1 | C2 | C3 |
| --- | --- | --- | --- | --- | --- | --- |
| (0.25, 0.083, 0.125) | 2.3907 | 2.6224 | 2.7124 | 5.5005 | 5.6776 | 6.3016 |
| (0, 0.5, 0.5) | 2.3338 | 2.6967 | 2.7900 | 5.8031 | 6.0328 | 6.3379 |
| (0.25, 0.167, 0.125) | 2.3793 | 2.6243 | 2.7139 | 5.5039 | 5.7465 | 6.3938 |
| (0.167, −0.333, 0.5) | 2.4046 | 2.6722 | 2.7852 | 5.7707 | 5.9275 | 6.2451 |
| (0.167, 0.083, 0.125) | 2.4080 | 2.6210 | 2.7137 | 5.5077 | 5.6837 | 6.3837 |
| (0.25, 0.083, 0) | 2.3717 | 2.6460 | 2.6899 | 5.5084 | 5.6750 | 6.3399 |
| (0.25, 0.083, 0.25) | 2.4200 | 2.6050 | 2.7395 | 5.5094 | 5.6725 | 6.2704 |
| (0.167, 0.083, 0) | 2.3875 | 2.6368 | 2.6936 | 5.5125 | 5.6811 | 6.3755 |
| (0.25, 0.167, 0) | 2.3658 | 2.6364 | 2.6887 | 5.5129 | 5.7402 | 6.3884 |
| (0.167, −0.333, −0.25) | 2.3467 | 2.6849 | 2.7763 | 5.7073 | 5.9097 | 6.4386 |
| (0.167, 0.167, 0.125) | 2.4002 | 2.6303 | 2.7159 | 5.5169 | 5.7578 | 6.4140 |
| (0.333, −0.167, −0.25) | 2.3236 | 2.6431 | 2.7731 | 5.6169 | 5.7178 | 6.1946 |
| (0.167, −0.167, 0.5) | 2.4281 | 2.6499 | 2.7725 | 5.6960 | 5.7278 | 6.2978 |
| (0.333, −0.167, 0.5) | 2.4520 | 2.6218 | 2.7719 | 5.6613 | 5.7096 | 6.0670 |
| (0.25, 0, 0.125) | 2.4024 | 2.6270 | 2.7112 | 5.5196 | 5.6643 | 6.2173 |
| (0.167, 0.083, 0.25) | 2.4242 | 2.6136 | 2.7366 | 5.5204 | 5.6801 | 6.3723 |
| (0, 0.333, 0.5) | 2.3585 | 2.6953 | 2.7704 | 5.7714 | 5.9252 | 6.3730 |
| (0.417, −0.083, −0.375) | 2.4240 | 2.6097 | 2.7704 | 5.5985 | 5.6364 | 6.0333 |
| (0.167, 0, 0.125) | 2.4138 | 2.6207 | 2.7124 | 5.5208 | 5.6687 | 6.3386 |
| (0.333, 0.167, 0.25) | 2.3870 | 2.6088 | 2.7422 | 5.5210 | 5.7178 | 6.2473 |
| (0.333, 0.167, 0) | 2.3353 | 2.6398 | 2.6883 | 5.5215 | 5.7247 | 6.2871 |
| (0.167, 0.167, 0) | 2.3880 | 2.6330 | 2.6954 | 5.5219 | 5.7514 | 6.4145 |
| (0.333, −0.083, 0.5) | 2.4541 | 2.6114 | 2.7677 | 5.6123 | 5.6473 | 6.0816 |
| (0.25, −0.083, 0.5) | 2.4401 | 2.6238 | 2.7669 | 5.6172 | 5.6623 | 6.1989 |
| (0.5, 0.083, 0.375) | 2.4353 | 2.5986 | 2.7647 | 5.5855 | 5.6223 | 6.0053 |
| (0.25, 0, 0.25) | 2.4344 | 2.6040 | 2.7377 | 5.5263 | 5.6601 | 6.2026 |
| (0.167, 0, 0) | 2.3844 | 2.6482 | 2.6943 | 5.5264 | 5.6647 | 6.3368 |
| (0.083, 0.083, 0) | 2.4012 | 2.6292 | 2.7009 | 5.5267 | 5.6869 | 6.2906 |
| (0.25, 0, 0) | 2.3742 | 2.6575 | 2.6939 | 5.5267 | 5.6620 | 6.2410 |
| (0.167, −0.167, −0.25) | 2.3536 | 2.6781 | 2.7631 | 5.6312 | 5.7673 | 6.4174 |
| (0, 0.5, 0.25) | 2.3392 | 2.7007 | 2.7630 | 5.7924 | 5.9460 | 6.4541 |
| (0.083, 0.083, 0.125) | 2.4130 | 2.6281 | 2.7144 | 5.5281 | 5.6865 | 6.3084 |
| (0.167, 0.5, 0.5) | 2.3399 | 2.6901 | 2.7614 | 5.7604 | 6.0006 | 6.2720 |
| (0.417, 0, 0.5) | 2.4608 | 2.5961 | 2.7614 | 5.5757 | 5.6117 | 6.0128 |
| (0.5, 0, 0.5) | 2.4667 | 2.5932 | 2.7613 | 5.5763 | 5.6097 | 5.9803 |
| (0.167, 0, 0.25) | 2.4341 | 2.6065 | 2.7357 | 5.5300 | 5.6670 | 6.3256 |
| (0.417, −0.083, −0.25) | 2.3583 | 2.6235 | 2.7609 | 5.5916 | 5.6368 | 6.0794 |
| (0.333, 0, 0.5) | 2.4465 | 2.6039 | 2.7606 | 5.5728 | 5.6203 | 6.1021 |
| (0.417, 0, −0.375) | 2.4309 | 2.6057 | 2.7605 | 5.5794 | 5.6127 | 6.0344 |
| (0.25, 0.083, −0.125) | 2.3457 | 2.6519 | 2.6936 | 5.5308 | 5.6642 | 6.3585 |
| (0.083, 0, 0.125) | 2.4155 | 2.6192 | 2.7132 | 5.5313 | 5.6657 | 6.2895 |
| (0.333, 0, −0.375) | 2.4046 | 2.6178 | 2.7592 | 5.5826 | 5.6171 | 6.1339 |
| (0.083, 0, 0) | 2.3981 | 2.6336 | 2.7001 | 5.5319 | 5.6632 | 6.2708 |
| (0.5, 0.167, 0.5) | 2.4471 | 2.6003 | 2.7587 | 5.6217 | 5.6654 | 6.0090 |
| (0.5, 0, 0.375) | 2.4488 | 2.5976 | 2.7587 | 5.5770 | 5.6089 | 5.9887 |
| (0.333, −0.333, 0.5) | 2.4035 | 2.6455 | 2.7584 | 5.7192 | 5.8540 | 6.0995 |
| (0.333, −0.333, −0.25) | 2.3344 | 2.6513 | 2.7583 | 5.6933 | 5.7862 | 6.3172 |
| (0.25, 0.083, 0.375) | 2.4321 | 2.6034 | 2.7531 | 5.5329 | 5.6596 | 6.2561 |
| (0.417, 0.083, 0.5) | 2.4516 | 2.5948 | 2.7580 | 5.5762 | 5.6207 | 6.0335 |
| (0.167, −0.083, 0.5) | 2.4218 | 2.6389 | 2.7572 | 5.6196 | 5.6727 | 6.3262 |
| (0.167, 0.083, −0.125) | 2.3607 | 2.6530 | 2.6860 | 5.5339 | 5.6717 | 6.3526 |
| (0.25, 0.25, 0.125) | 2.3655 | 2.6318 | 2.7153 | 5.5339 | 5.8486 | 6.3251 |
| (0.167, 0.167, 0.25) | 2.4102 | 2.6317 | 2.7365 | 5.5340 | 5.7534 | 6.4053 |
| (0.333, 0, 0.375) | 2.4522 | 2.5968 | 2.7558 | 5.5522 | 5.6327 | 6.0872 |
| (0, 0, 0) | 2.4050 | 2.6269 | 2.7034 | 5.5352 | 5.6620 | 6.2373 |
| (0.25, 0, 0.5) | 2.4296 | 2.6158 | 2.7556 | 5.5718 | 5.6328 | 6.2253 |
| (0.25, −0.083, 0.375) | 2.4572 | 2.6110 | 2.7552 | 5.5896 | 5.6810 | 6.1744 |
| (0.333, 0.083, 0.5) | 2.4358 | 2.6012 | 2.7546 | 5.5650 | 5.6275 | 6.1344 |
| (0.167, −0.083, −0.375) | 2.3682 | 2.6601 | 2.7543 | 5.6288 | 5.6623 | 6.3654 |
| (0.333, −0.083, 0.375) | 2.4638 | 2.6054 | 2.7541 | 5.5944 | 5.6573 | 6.0642 |
| (0.333, 0, 0.25) | 2.4297 | 2.6046 | 2.7390 | 5.5371 | 5.6431 | 6.0897 |
| (0.25, 0, 0.375) | 2.4459 | 2.6023 | 2.7537 | 5.5456 | 5.6494 | 6.2044 |
| (0.5, 0.167, 0.25) | 2.3527 | 2.6145 | 2.7536 | 5.5956 | 5.6578 | 6.1121 |
| (0.333, 0, 0) | 2.3425 | 2.6578 | 2.6975 | 5.5380 | 5.6497 | 6.1342 |
| (0.5, 0.083, 0.25) | 2.3827 | 2.6117 | 2.7528 | 5.5822 | 5.6196 | 6.0418 |
| (0.167, −0.083, 0.375) | 2.4450 | 2.6186 | 2.7517 | 5.5895 | 5.6943 | 6.2984 |
| (0.333, 0.167, 0.5) | 2.4221 | 2.6051 | 2.7504 | 5.5837 | 5.6726 | 6.1856 |
| (0.417, 0, −0.25) | 2.3747 | 2.6208 | 2.7501 | 5.5748 | 5.6189 | 6.0699 |
| (0.25, 0, −0.375) | 2.3776 | 2.6337 | 2.7499 | 5.5879 | 5.6217 | 6.2626 |
| (0, 0.083, 0) | 2.4065 | 2.6323 | 2.7047 | 5.5417 | 5.6949 | 6.2664 |
| (0.333, 0, −0.25) | 2.3364 | 2.6331 | 2.7492 | 5.5694 | 5.6313 | 6.1749 |
| (0, 0, 0.125) | 2.4033 | 2.6299 | 2.7090 | 5.5424 | 5.6605 | 6.2453 |
| (0.167, 0.5, −0.25) | 2.3355 | 2.6844 | 2.7484 | 5.7744 | 5.8784 | 6.4875 |
| (0.083, 0.083, −0.125) | 2.3833 | 2.6363 | 2.6978 | 5.5426 | 5.6822 | 6.2830 |
| (0.083, 0.167, 0) | 2.4033 | 2.6350 | 2.7044 | 5.5426 | 5.7637 | 6.3578 |
| (0, 0.333, 0.25) | 2.3635 | 2.7119 | 2.7482 | 5.6947 | 5.9579 | 6.4572 |
| (0.417, 0.083, −0.375) | 2.4334 | 2.6041 | 2.7477 | 5.5826 | 5.6218 | 6.0450 |
| (0.25, 0.083, 0.5) | 2.4205 | 2.6143 | 2.7474 | 5.5648 | 5.6392 | 6.2617 |
| (0.167, 0, 0.375) | 2.4358 | 2.6129 | 2.7471 | 5.5514 | 5.6578 | 6.3279 |
| (0.083, 0, 0.25) | 2.4234 | 2.6174 | 2.7296 | 5.5447 | 5.6637 | 6.3204 |
| (0.5, 0, 0.25) | 2.4040 | 2.6117 | 2.7459 | 5.5787 | 5.6071 | 6.0123 |
| (0.25, 0, −0.125) | 2.3481 | 2.6587 | 2.7144 | 5.5453 | 5.6530 | 6.2659 |
| (0, 0.333, −0.25) | 2.3892 | 2.6714 | 2.7456 | 5.7614 | 5.8575 | 6.4779 |
| (0.167, 0, −0.125) | 2.3593 | 2.6681 | 2.6965 | 5.5456 | 5.6555 | 6.3237 |
| (0.167, 0.083, 0.375) | 2.4245 | 2.6196 | 2.7451 | 5.5470 | 5.6684 | 6.3672 |
| (0.083, 0.083, 0.25) | 2.4162 | 2.6334 | 2.7298 | 5.5460 | 5.6811 | 6.3377 |
| (0.25, 0.25, 0) | 2.3561 | 2.6328 | 2.6911 | 5.5462 | 5.8279 | 6.3367 |
| (0.083, 0, −0.125) | 2.3764 | 2.6525 | 2.6988 | 5.5468 | 5.6570 | 6.2657 |
| (0.333, 0.083, −0.375) | 2.4066 | 2.6137 | 2.7425 | 5.5805 | 5.6201 | 6.1532 |
| (0.167, 0, 0.5) | 2.4115 | 2.6330 | 2.7423 | 5.5783 | 5.6409 | 6.3471 |
| (0.167, 0.167, −0.125) | 2.3671 | 2.6415 | 2.6837 | 5.5490 | 5.7344 | 6.4033 |
| (0.167, −0.333, 0.25) | 2.4235 | 2.6718 | 2.7417 | 5.7740 | 5.8487 | 6.2758 |
| (0.417, 0, 0.25) | 2.4211 | 2.6067 | 2.7417 | 5.5589 | 5.6212 | 6.0196 |
| (0, 0.083, −0.125) | 2.4060 | 2.6234 | 2.7097 | 5.5495 | 5.6953 | 6.2712 |
| (0.167, −0.083, 0.125) | 2.4198 | 2.6301 | 2.7129 | 5.5498 | 5.7107 | 6.3081 |
| (0.167, −0.083, −0.25) | 2.3458 | 2.6733 | 2.7410 | 5.5992 | 5.6816 | 6.3543 |
| (0.083, −0.083, 0) | 2.4018 | 2.6473 | 2.7018 | 5.5500 | 5.7034 | 6.3046 |
| (0.083, −0.083, 0.125) | 2.4182 | 2.6225 | 2.7141 | 5.5509 | 5.7071 | 6.3186 |
| (0, 0.083, 0.125) | 2.4028 | 2.6480 | 2.7103 | 5.5510 | 5.6898 | 6.2763 |
| (0.5, 0.333, 0.5) | 2.3882 | 2.6244 | 2.7392 | 5.6943 | 5.7581 | 6.1353 |
| (0.083, −0.083, 0.375) | 2.4237 | 2.6315 | 2.7391 | 5.5949 | 5.6908 | 6.3732 |
| (0.167, 0.25, 0.125) | 2.3871 | 2.6456 | 2.7186 | 5.5520 | 5.8608 | 6.4037 |
| (0.167, −0.083, 0) | 2.3947 | 2.6639 | 2.6976 | 5.5521 | 5.7073 | 6.3265 |
| (0.25, 0, −0.25) | 2.3229 | 2.6487 | 2.7376 | 5.5700 | 5.6371 | 6.2861 |
| (0.167, −0.167, 0.25) | 2.4434 | 2.6290 | 2.7373 | 5.6217 | 5.7707 | 6.2909 |
| (0.5, 0.333, 0.25) | 2.3344 | 2.6246 | 2.7373 | 5.6427 | 5.7794 | 6.2852 |
| (0.167, 0.5, 0.25) | 2.3533 | 2.6961 | 2.7358 | 5.7411 | 5.9685 | 6.2593 |
| (0.167, −0.083, 0.25) | 2.4410 | 2.6124 | 2.7357 | 5.5636 | 5.7070 | 6.2938 |
| (0.333, 0.333, 0.5) | 2.3829 | 2.6352 | 2.7354 | 5.6530 | 5.8170 | 6.3142 |
| (0.083, −0.083, 0.5) | 2.3975 | 2.6590 | 2.7354 | 5.6236 | 5.6690 | 6.3824 |
| (0.417, 0, 0.125) | 2.3736 | 2.6331 | 2.7147 | 5.5568 | 5.6252 | 6.0440 |
| (0.5, 0.083, −0.25) | 2.4175 | 2.6141 | 2.7338 | 5.5890 | 5.6241 | 6.0138 |
| (0.417, −0.083, 0.25) | 2.4353 | 2.6130 | 2.7335 | 5.5888 | 5.6364 | 6.0110 |
| (0.417, −0.083, −0.125) | 2.3084 | 2.6411 | 2.7334 | 5.5843 | 5.6370 | 6.1189 |
| (0.167, 0.083, 0.5) | 2.4037 | 2.6357 | 2.7332 | 5.5794 | 5.6482 | 6.3459 |
| (0.167, 0.333, 0.25) | 2.3653 | 2.6779 | 2.7327 | 5.6215 | 5.9638 | 6.3054 |
| (0.083, 0, 0.375) | 2.4164 | 2.6321 | 2.7327 | 5.5676 | 5.6548 | 6.3527 |
| (0.333, 0.333, 0.25) | 2.3494 | 2.6336 | 2.7325 | 5.5864 | 5.9086 | 6.2184 |
| (0.083, −0.083, 0.25) | 2.4281 | 2.6160 | 2.7310 | 5.5676 | 5.7037 | 6.3436 |
| (0.167, 0.25, 0) | 2.3819 | 2.6385 | 2.7002 | 5.5602 | 5.8390 | 6.4414 |
| (0.417, 0, 0) | 2.3220 | 2.6558 | 2.6982 | 5.5602 | 5.6266 | 6.0768 |
| (0.167, 0.333, 0.5) | 2.3522 | 2.6874 | 2.7305 | 5.6965 | 5.8938 | 6.3356 |
| (0.083, 0.083, 0.375) | 2.4063 | 2.6469 | 2.7305 | 5.5749 | 5.6691 | 6.3652 |
| (0.25, 0.083, −0.375) | 2.3809 | 2.6296 | 2.7303 | 5.5848 | 5.6249 | 6.2865 |
| (0.167, 0.167, 0.5) | 2.3921 | 2.6477 | 2.7302 | 5.6102 | 5.7036 | 6.3468 |
| (0, 0, 0.25) | 2.3972 | 2.6408 | 2.7163 | 5.5615 | 5.6549 | 6.2692 |
| (0.167, 0, −0.375) | 2.3562 | 2.6545 | 2.7294 | 5.5937 | 5.6274 | 6.3337 |
| (0.25, 0.083, −0.25) | 2.3252 | 2.6431 | 2.7116 | 5.5616 | 5.6444 | 6.3264 |
| (0.333, −0.167, 0.25) | 2.4496 | 2.6271 | 2.7282 | 5.6320 | 5.7071 | 6.0737 |
| (0, 0.5, 0) | 2.3317 | 2.7091 | 2.7281 | 5.7859 | 5.8788 | 6.5776 |
| (0.083, 0.167, −0.125) | 2.3901 | 2.6329 | 2.7004 | 5.5640 | 5.7522 | 6.3513 |
| (0.333, 0.5, 0.5) | 2.3318 | 2.6635 | 2.7269 | 5.7125 | 5.8836 | 6.2320 |
| (0, 0.167, 0) | 2.4086 | 2.6470 | 2.7087 | 5.5652 | 5.7770 | 6.3511 |
| (0.167, 0.5, 0) | 2.3244 | 2.6848 | 2.7257 | 5.7549 | 5.8562 | 6.4156 |
| (0.083, −0.083, −0.125) | 2.3805 | 2.6755 | 2.7020 | 5.5658 | 5.6946 | 6.3043 |
| (0, 0.167, 0.5) | 2.3711 | 2.6872 | 2.7251 | 5.6795 | 5.7161 | 6.3988 |
| (0.083, −0.083, −0.375) | 2.3556 | 2.6825 | 2.7249 | 5.6254 | 5.6628 | 6.3493 |
| (0.417, 0, −0.125) | 2.3220 | 2.6401 | 2.7249 | 5.5671 | 5.6244 | 6.1037 |
| (0.5, 0.083, 0.125) | 2.3307 | 2.6332 | 2.7248 | 5.5812 | 5.6180 | 6.0867 |
| (0.167, 0.083, −0.25) | 2.3322 | 2.6616 | 2.6902 | 5.5664 | 5.6545 | 6.3330 |
| (0, 0.167, −0.25) | 2.4044 | 2.6344 | 2.7230 | 5.6131 | 5.7561 | 6.3636 |
| (0.167, −0.333, 0) | 2.3728 | 2.6949 | 2.7230 | 5.6921 | 5.8673 | 6.4532 |
| (0, 0.333, 0) | 2.3869 | 2.6874 | 2.7215 | 5.6748 | 5.9069 | 6.5832 |
| (0.167, −0.083, −0.125) | 2.3704 | 2.6776 | 2.7149 | 5.5700 | 5.6976 | 6.3395 |
| (0.5, 0, 0.125) | 2.3531 | 2.6351 | 2.7197 | 5.5806 | 5.6055 | 6.0464 |
| (0.083, 0.083, −0.25) | 2.3643 | 2.6522 | 2.6965 | 5.5715 | 5.6702 | 6.2856 |
| (0.083, 0, 0.5) | 2.3893 | 2.6573 | 2.7193 | 5.5919 | 5.6392 | 6.3383 |
| (0.083, 0, −0.25) | 2.3565 | 2.6711 | 2.6991 | 5.5717 | 5.6464 | 6.2754 |
| (0, 0.083, −0.25) | 2.4019 | 2.6294 | 2.7175 | 5.5720 | 5.6887 | 6.2895 |
| (0.5, 0.167, −0.25) | 2.4262 | 2.6183 | 2.7189 | 5.6122 | 5.6758 | 6.0188 |
| (0.333, 0.5, −0.25) | 2.3370 | 2.6520 | 2.7186 | 5.7422 | 5.7967 | 6.3443 |
| (0.167, 0, −0.25) | 2.3356 | 2.6675 | 2.7138 | 5.5728 | 5.6408 | 6.3205 |
| (0, 0.167, 0.25) | 2.3863 | 2.6950 | 2.7179 | 5.6034 | 5.7645 | 6.3829 |
| (0, 0.083, 0.25) | 2.3920 | 2.6653 | 2.7170 | 5.5748 | 5.6802 | 6.3021 |
| (0.333, −0.333, 0) | 2.3494 | 2.6610 | 2.7163 | 5.6969 | 5.7599 | 6.2538 |
| (0.5, 0.5, 0.5) | 2.3362 | 2.6476 | 2.7163 | 5.7247 | 5.7938 | 6.2751 |
| (0.333, 0.5, 0.25) | 2.3549 | 2.6566 | 2.7160 | 5.6826 | 5.9661 | 6.0799 |
| (0, 0.083, −0.375) | 2.3904 | 2.6528 | 2.7159 | 5.6016 | 5.6733 | 6.3202 |
| (0.333, −0.333, 0.25) | 2.4336 | 2.6549 | 2.7146 | 5.7258 | 5.8223 | 6.0675 |
| (0.083, 0.083, 0.5) | 2.3818 | 2.6660 | 2.7116 | 5.6042 | 5.6510 | 6.3341 |

BoltzTraP2 returned 2.7923 eV for the valence band's top and 5.4986 eV for the conduction band's bottom. Their difference is a gap of 2.706 eV, against 2.693 eV in the run that relaxed the cell, which had rVV10 and other settings. A semilocal gap is too narrow, and a hybrid functional widens it by mixing in exact exchange. In separate runs in our DFT code, the dielectric-dependent hybrid of r²SCAN made this state's gap 1.355 eV wider than r²SCAN did, so for transport the two sides were moved that much further apart. That matters only for carriers that heat excites across it, and leaves the masses as they are.

A series can swing between its points, so 40 further k-points beside the edges were calculated and kept out of the fit:

| k | V1 calculated | V1 fitted | C1 calculated | C1 fitted |
| --- | --- | --- | --- | --- |
| (0.007, −0.488, 0.493) | 2.7899 | 2.7899 | 5.8032 | 5.8031 |
| (−0.019, −0.491, −0.461) | 2.7884 | 2.7881 | 5.8006 | 5.8006 |
| (0.047, 0.468, −0.476) | 2.7835 | 2.7836 | 5.7970 | 5.7969 |
| (−0.038, 0.441, −0.398) | 2.7822 | 2.7822 | 5.8088 | 5.8076 |
| (0.174, 0.012, −0.007) | 2.6931 | 2.6932 | 5.5239 | 5.5239 |
| (0.148, 0.009, 0.039) | 2.6994 | 2.6992 | 5.5223 | 5.5222 |
| (0.214, −0.032, 0.024) | 2.6959 | 2.6957 | 5.5330 | 5.5327 |
| (0.129, −0.059, 0.102) | 2.7097 | 2.7097 | 5.5405 | 5.5406 |
| (0.174, 0.012, 0.243) | 2.7349 | 2.7350 | 5.5253 | 5.5253 |
| (0.148, 0.009, 0.289) | 2.7397 | 2.7395 | 5.5366 | 5.5366 |
| (0.214, −0.032, 0.274) | 2.7407 | 2.7407 | 5.5410 | 5.5410 |
| (0.129, −0.059, 0.352) | 2.7443 | 2.7440 | 5.5727 | 5.5723 |
| (0.174, 0.178, −0.007) | 2.6940 | 2.6941 | 5.5252 | 5.5253 |
| (0.148, 0.175, 0.039) | 2.7031 | 2.7030 | 5.5248 | 5.5249 |
| (0.214, 0.135, 0.024) | 2.6942 | 2.6941 | 5.5060 | 5.5062 |
| (0.129, 0.108, 0.102) | 2.7112 | 2.7110 | 5.5159 | 5.5158 |
| (0.174, −0.322, 0.493) | 2.7841 | 2.7841 | 5.7685 | 5.7685 |
| (0.148, −0.325, −0.461) | 2.7895 | 2.7899 | 5.7637 | 5.7648 |
| (0.214, −0.365, −0.476) | 2.7778 | 2.7782 | 5.7545 | 5.7551 |
| (0.129, −0.392, −0.398) | 2.7878 | 2.7887 | 5.7677 | 5.7674 |
| (0.174, −0.322, −0.257) | 2.7782 | 2.7784 | 5.7023 | 5.7025 |
| (0.148, −0.325, −0.211) | 2.7687 | 2.7663 | 5.6965 | 5.6944 |
| (0.214, −0.365, −0.226) | 2.7664 | 2.7663 | 5.7122 | 5.7181 |
| (0.129, −0.392, −0.148) | 2.7529 | 2.7500 | 5.7297 | 5.7294 |
| (0.174, −0.155, 0.493) | 2.7709 | 2.7708 | 5.6833 | 5.6843 |
| (0.148, −0.158, −0.461) | 2.7701 | 2.7698 | 5.6895 | 5.6897 |
| (0.214, −0.198, −0.476) | 2.7819 | 2.7828 | 5.7076 | 5.7093 |
| (0.129, −0.226, −0.398) | 2.7804 | 2.7796 | 5.7091 | 5.7156 |
| (0.341, 0.178, −0.007) | 2.6873 | 2.6875 | 5.5266 | 5.5267 |
| (0.315, 0.175, 0.039) | 2.6947 | 2.6934 | 5.5146 | 5.5140 |
| (0.381, 0.135, 0.024) | 2.6942 | 2.6939 | 5.5292 | 5.5325 |
| (0.295, 0.108, 0.102) | 2.7077 | 2.7065 | 5.5026 | 5.5026 |
| (0.341, 0.178, 0.243) | 2.7408 | 2.7408 | 5.5236 | 5.5240 |
| (0.315, 0.175, 0.289) | 2.7475 | 2.7484 | 5.5261 | 5.5264 |
| (0.381, 0.135, 0.274) | 2.7488 | 2.7485 | 5.5345 | 5.5379 |
| (0.295, 0.108, 0.352) | 2.7543 | 2.7545 | 5.5287 | 5.5295 |
| (0.341, −0.155, −0.257) | 2.7731 | 2.7734 | 5.6138 | 5.6138 |
| (0.315, −0.158, −0.211) | 2.7671 | 2.7660 | 5.6070 | 5.6065 |
| (0.381, −0.198, −0.226) | 2.7635 | 2.7628 | 5.6283 | 5.6245 |
| (0.295, −0.226, −0.148) | 2.7552 | 2.7509 | 5.6240 | 5.6268 |

Over all the bands, weighted by how near each level is to its edge, the root mean square miss is 1.4 meV. The series overshoots the calculated edges by 2 meV at most.

#### Valleys and band edges

A valley is a minimum of a band's distance from the gap. Minima with a barrier of under 15 meV between them count as one valley, which is placed at a point of symmetry if it holds one, and its depth is that of its lowest point. These lie within 0.3 eV of their edge. Copies are those that symmetry makes, less any that are joined in that way, and more copies or bands hold more carriers at the same energy.

| Carriers | k | Depth (eV) | Copies | Bands |
| --- | --- | --- | --- | --- |
| holes | (0, 0.5, 0.5) | 0.000 | 1 | 1 |
| holes | (0, 0.5, 0) | 0.080 | 1 | 1 |
| electrons | (0.25, 0.125, 0.111) | 0.000 | 2 | 1 |
| electrons | (0.5, 0, 0) | 0.106 | 1 | 1 |

The highest valence band is 0.11 eV wide among the calculated points, and the lowest conduction band 0.30 eV.

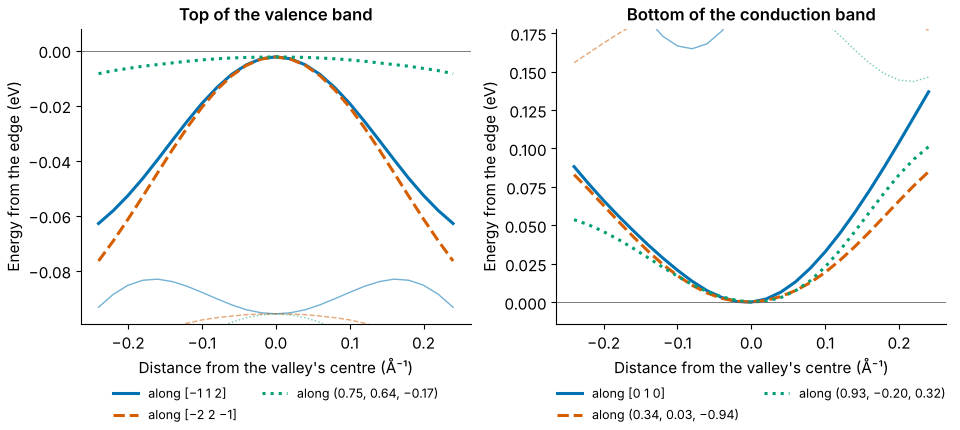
The interpolated bands of state S21 of BaSrHgPbO4 near each edge, in r²SCAN, along the three principal axes of that side's conductivity. Thick lines are the band at the edge, and thin ones any of the next three that come into view. The two panels have their own scales.

The band at the holes' edge, in eV from that edge, through k = (0, 0.5, 0.5):

| Distance (Å⁻¹) | Along [−1 1 2] | Along [−2 2 −1] | Along (0.75, 0.64, −0.17) |
| --- | --- | --- | --- |
| −0.24 | −0.0628 | −0.0764 | −0.0084 |
| −0.22 | −0.0581 | −0.0691 | −0.0073 |
| −0.20 | −0.0526 | −0.0612 | −0.0065 |
| −0.18 | −0.0464 | −0.0529 | −0.0057 |
| −0.16 | −0.0396 | −0.0444 | −0.0051 |
| −0.14 | −0.0326 | −0.0360 | −0.0045 |
| −0.12 | −0.0257 | −0.0280 | −0.0039 |
| −0.10 | −0.0192 | −0.0206 | −0.0034 |
| −0.08 | −0.0135 | −0.0143 | −0.0030 |
| −0.06 | −0.0087 | −0.0092 | −0.0027 |
| −0.04 | −0.0052 | −0.0054 | −0.0025 |
| −0.02 | −0.0030 | −0.0031 | −0.0024 |
| 0.00 | −0.0023 | −0.0023 | −0.0023 |
| 0.02 | −0.0030 | −0.0031 | −0.0024 |
| 0.04 | −0.0052 | −0.0054 | −0.0025 |
| 0.06 | −0.0087 | −0.0092 | −0.0027 |
| 0.08 | −0.0135 | −0.0143 | −0.0030 |
| 0.10 | −0.0192 | −0.0206 | −0.0034 |
| 0.12 | −0.0257 | −0.0280 | −0.0039 |
| 0.14 | −0.0326 | −0.0360 | −0.0045 |
| 0.16 | −0.0396 | −0.0444 | −0.0051 |
| 0.18 | −0.0464 | −0.0529 | −0.0057 |
| 0.20 | −0.0526 | −0.0612 | −0.0065 |
| 0.22 | −0.0581 | −0.0691 | −0.0073 |
| 0.24 | −0.0628 | −0.0764 | −0.0084 |

Its rise is its mean move away from the gap at ±0.04 Å⁻¹, and a parabola has m/mₑ = 3.81 eV Å² × k² over that rise. These masses are the fitted series' at this one point, and the next section's average over all the warm carriers.

| Along | Rise (meV) | Mass (mₑ) |
| --- | --- | --- |
| [−1 1 2] | 2.90 | 2.1 |
| [−2 2 −1] | 3.10 | 2.0 |
| (0.75, 0.64, −0.17) | 0.20 | flat |

The band at the electrons' edge, in eV from that edge, through k = (0.25, 0.125, 0.111):

| Distance (Å⁻¹) | Along [0 1 0] | Along (0.34, 0.03, −0.94) | Along (0.93, −0.20, 0.32) |
| --- | --- | --- | --- |
| −0.24 | 0.0882 | 0.0830 | 0.0537 |
| −0.22 | 0.0769 | 0.0732 | 0.0503 |
| −0.20 | 0.0662 | 0.0629 | 0.0459 |
| −0.18 | 0.0561 | 0.0526 | 0.0408 |
| −0.16 | 0.0466 | 0.0427 | 0.0351 |
| −0.14 | 0.0374 | 0.0333 | 0.0290 |
| −0.12 | 0.0288 | 0.0247 | 0.0228 |
| −0.10 | 0.0208 | 0.0173 | 0.0169 |
| −0.08 | 0.0136 | 0.0110 | 0.0115 |
| −0.06 | 0.0075 | 0.0060 | 0.0070 |
| −0.04 | 0.0031 | 0.0025 | 0.0035 |
| −0.02 | 0.0005 | 0.0006 | 0.0012 |
| 0.00 | 0.0001 | 0.0001 | 0.0001 |
| 0.02 | 0.0021 | 0.0012 | 0.0007 |
| 0.04 | 0.0066 | 0.0037 | 0.0030 |
| 0.06 | 0.0133 | 0.0076 | 0.0075 |
| 0.08 | 0.0222 | 0.0128 | 0.0141 |
| 0.10 | 0.0328 | 0.0194 | 0.0230 |
| 0.12 | 0.0449 | 0.0273 | 0.0338 |
| 0.14 | 0.0583 | 0.0361 | 0.0459 |
| 0.16 | 0.0727 | 0.0457 | 0.0586 |
| 0.18 | 0.0880 | 0.0558 | 0.0712 |
| 0.20 | 0.1040 | 0.0659 | 0.0829 |
| 0.22 | 0.1204 | 0.0758 | 0.0930 |
| 0.24 | 0.1369 | 0.0849 | 0.1012 |

Its rises and masses are found in the same way.

| Along | Rise (meV) | Mass (mₑ) |
| --- | --- | --- |
| [0 1 0] | 4.75 | 1.3 |
| (0.34, 0.03, −0.94) | 3.00 | 2.0 |
| (0.93, −0.20, 0.32) | 3.15 | 1.9 |

#### Effective masses

The mass that counts for conduction averages over every valley and band that the carriers occupy. With one time τ between collisions, σ = ne²τ/m, so the calculated σ/τ and n give the tensor 1/m without any knowledge of τ.

For holes at 300 K, BoltzTraP2 returned these densities and conductivities, with σ/τ in 10¹⁶ S/(m s):

| Fermi level into the band (eV) | Holes per cm³ | xx | xy | xz | yy | yz | zz |
| --- | --- | --- | --- | --- | --- | --- | --- |
| −0.270 | 1.40×10¹⁶ | 0.0036 | −0.0027 | −0.0001 | 0.0050 | 0.0021 | 0.0090 |
| −0.250 | 3.04×10¹⁶ | 0.0078 | −0.0059 | −0.0003 | 0.0108 | 0.0046 | 0.0194 |
| −0.230 | 6.59×10¹⁶ | 0.0169 | −0.0127 | −0.0007 | 0.0234 | 0.0100 | 0.0421 |
| −0.210 | 1.43×10¹⁷ | 0.0367 | −0.0276 | −0.0015 | 0.0508 | 0.0218 | 0.0913 |
| −0.190 | 3.10×10¹⁷ | 0.0796 | −0.0598 | −0.0032 | 0.1101 | 0.0472 | 0.1980 |
| −0.170 | 6.71×10¹⁷ | 0.1724 | −0.1295 | −0.0070 | 0.2385 | 0.1022 | 0.4290 |
| −0.150 | 1.45×10¹⁸ | 0.3733 | −0.2803 | −0.0151 | 0.5166 | 0.2214 | 0.9291 |
| −0.130 | 3.15×10¹⁸ | 0.8077 | −0.6063 | −0.0325 | 1.1176 | 0.4792 | 2.0103 |
| −0.110 | 6.81×10¹⁸ | 1.7435 | −1.3081 | −0.0698 | 2.4127 | 1.0357 | 4.3412 |
| −0.090 | 1.47×10¹⁹ | 3.7458 | −2.8066 | −0.1478 | 5.1843 | 2.2309 | 9.3337 |
| −0.070 | 3.15×10¹⁹ | 7.9676 | −5.9528 | −0.3048 | 11.0300 | 4.7712 | 19.8838 |
| −0.050 | 6.67×10¹⁹ | 16.6053 | −12.3310 | −0.5954 | 22.9954 | 10.0533 | 41.5644 |

Between those rows, the 1.0×10¹⁷ holes per cm³ of a net doping of 10¹⁷ have this σ/τ, in the same unit:

```
    0.025690    -0.019296    -0.001041
   -0.019296     0.035547     0.015227
   -0.001041     0.015227     0.063926
```

Dividing by ne²/mₑ = 0.2818, also in that unit, gives 1/m in 1/mₑ:

```
    0.09117    -0.06848    -0.00369
   -0.06848     0.12615     0.05404
   -0.00369     0.05404     0.22685
```

Its principal masses are 3.9 along [−1 1 2], 6.5 along [2 −2 1] and over 30 along (0.75, 0.64, −0.17). The conductivity mass of grains side by side is their harmonic mean, 6.75 mₑ. The Fermi level lies 0.219 eV from the edge, inside the gap, where one parabolic band of free electrons would hold 5.21×10¹⁵ per cm³. The density-of-states mass is therefore (1.00×10¹⁷/5.21×10¹⁵)^(2/3) = 7.17 mₑ.

With four different tenths of the k-points left out of the fit, though never the two at the edges, the conductivity mass is 6.728, 6.763, 6.817 and 6.836. Its largest change, 0.082 mₑ, is taken as the error from the sampling.

For electrons at 300 K, BoltzTraP2 returned these densities and conductivities, with σ/τ in 10¹⁶ S/(m s):

| Fermi level into the band (eV) | Electrons per cm³ | xx | xy | xz | yy | yz | zz |
| --- | --- | --- | --- | --- | --- | --- | --- |
| −0.250 | 1.02×10¹⁶ | 0.0081 | 0.0015 | −0.0003 | 0.0159 | 0.0008 | 0.0090 |
| −0.230 | 2.20×10¹⁶ | 0.0175 | 0.0032 | −0.0007 | 0.0344 | 0.0017 | 0.0196 |
| −0.210 | 4.77×10¹⁶ | 0.0379 | 0.0069 | −0.0015 | 0.0746 | 0.0036 | 0.0425 |
| −0.190 | 1.03×10¹⁷ | 0.0822 | 0.0150 | −0.0033 | 0.1617 | 0.0079 | 0.0921 |
| −0.170 | 2.24×10¹⁷ | 0.1781 | 0.0325 | −0.0072 | 0.3505 | 0.0171 | 0.1996 |
| −0.150 | 4.86×10¹⁷ | 0.3857 | 0.0703 | −0.0156 | 0.7593 | 0.0370 | 0.4325 |
| −0.130 | 1.05×10¹⁸ | 0.8348 | 0.1524 | −0.0338 | 1.6440 | 0.0800 | 0.9362 |
| −0.110 | 2.28×10¹⁸ | 1.8033 | 0.3298 | −0.0731 | 3.5544 | 0.1725 | 2.0231 |
| −0.090 | 4.91×10¹⁸ | 3.8803 | 0.7128 | −0.1575 | 7.6627 | 0.3696 | 4.3570 |
| −0.070 | 1.05×10¹⁹ | 8.2805 | 1.5354 | −0.3373 | 16.4179 | 0.7811 | 9.3146 |
| −0.050 | 2.23×10¹⁹ | 17.3724 | 3.2844 | −0.7129 | 34.7359 | 1.6056 | 19.6151 |
| −0.030 | 4.62×10¹⁹ | 35.2673 | 6.9341 | −1.4676 | 71.7260 | 3.1207 | 40.1120 |
| −0.010 | 9.22×10¹⁹ | 67.5919 | 14.3131 | −2.8760 | 141.9720 | 5.4616 | 77.8791 |

Between those rows, the 1.0×10¹⁷ electrons per cm³ of a net doping of 10¹⁷ have this σ/τ, in the same unit:

```
    0.0794     0.0145    -0.0032
    0.0145     0.1563     0.0076
   -0.0032     0.0076     0.0890
```

Dividing by ne²/mₑ = 0.2818, also in that unit, gives 1/m in 1/mₑ:

```
    0.282     0.051    -0.011
    0.051     0.555     0.027
   -0.011     0.027     0.316
```

Its principal masses are 1.8 along [0 1 0], 3.1 along (−0.34, −0.03, 0.94) and 3.7 along (0.93, −0.20, 0.32). The conductivity mass of grains side by side is their harmonic mean, 2.60 mₑ. The Fermi level lies 0.191 eV from the edge, inside the gap, where one parabolic band of free electrons would hold 1.56×10¹⁶ per cm³. The density-of-states mass is therefore (1.00×10¹⁷/1.56×10¹⁶)^(2/3) = 3.45 mₑ.

With four different tenths of the k-points left out of the fit, though never the two at the edges, the conductivity mass is 2.625, 2.592, 2.602 and 2.595. Its largest change, 0.022 mₑ, is taken as the error from the sampling. BoltzTraP2's four fits and sums, for both carriers, took 18 s on 4 CPUs (AMD EPYC).

Hotter carriers reach further from the edge, where a band is no longer a parabola and other valleys begin:

| Carriers | T (K) | Lightest | Middle | Heaviest | Conductivity mass | Density-of-states mass |
| --- | --- | --- | --- | --- | --- | --- |
| holes | 300 | 3.89 | 6.48 | over 30 | 6.75 | 7.17 |
| holes | 600 | 7.52 | 13.7 | over 30 | 13.0 | 6.97 |
| holes | 900 | 11.3 | 21.2 | over 30 | 19.3 | 6.31 |
| electrons | 300 | 1.77 | 3.13 | 3.75 | 2.60 | 3.45 |
| electrons | 600 | 1.95 | 5.12 | 6.30 | 3.46 | 3.68 |
| electrons | 900 | 2.22 | 7.12 | 8.58 | 4.25 | 3.64 |

#### The undoped crystal

A band holds carriers as N = 2(m kT/2πħ²)^(3/2) levels at its edge would, with m the density-of-states mass above. Heat then excites nᵢ = √(N_c N_v) exp(−E_g/2kT) of each kind. The gap is 2.706 + 1.355 = 4.061 eV, with the correction from the dielectric-dependent hybrid of r²SCAN, and is kept at its value for atoms at rest. Hybrids differ in how much exact exchange they mix in, and so in the gap. In the calculation of this polymorph's optics, HSE06 widens it by 3.312 − 2.693 = 0.619 eV. That would multiply nᵢ at 300 K by exp((1.355 − 0.619) eV/2kT), which is about 1.5×10⁶, and shows how uncertain nᵢ is.

| T (K) | N_c (per cm³) | N_v (per cm³) | E_g/2kT | nᵢ (per cm³) | Fermi level above the valence top (eV) |
| --- | --- | --- | --- | --- | --- |
| 300 | 1.61×10²⁰ | 4.82×10²⁰ | 78.55 | 2.14×10⁻¹⁴ | 2.045 |
| 600 | 5.01×10²⁰ | 1.31×10²¹ | 39.27 | 7100 | 2.055 |
| 900 | 9.05×10²⁰ | 2.07×10²¹ | 26.18 | 5.82×10⁹ | 2.063 |

### Ordering S4

#### The bands

The cell, in Å, is the one relaxed in r²SCAN+rVV10, with 64 atoms. Tensors below are in its Cartesian frame, directions in square brackets are the nearest short multiples of its vectors, within 8°, and k-points are fractions of its reciprocal vectors.

```
    7.7600     0.0078    -0.0009
   -0.1118    12.7306     0.0459
   -3.8832    -5.1715    12.7921
```

The density was found in r²SCAN without spin–orbit coupling, in VASP, with plane waves to 500 eV on a 4×3×2 mesh. rVV10, which serves the forces, is left out.

VASP printed these iterations, with the energy, its change and the residuals:

```
       N       E                     dE             d eps       ncg     rms          rms(c)
DAV:   1    -0.154009859997E+04   -0.15401E+04   -0.19148E+01 15765   0.190E+01    0.250E+01
DAV:   2    -0.153979839160E+04    0.30021E+00   -0.18134E+00 18870   0.743E+00    0.159E+01
DAV:   3    -0.153982384216E+04   -0.25451E-01   -0.90355E-01 19875   0.365E+00    0.330E+00
DAV:   4    -0.153979270961E+04    0.31133E-01   -0.16138E-01 18945   0.206E+00    0.186E+00
DAV:   5    -0.153979407403E+04   -0.13644E-02   -0.27427E-02 18420   0.448E-01    0.938E-01
DAV:   6    -0.153979454746E+04   -0.47343E-03   -0.49158E-03 16515   0.343E-01    0.606E-01
DAV:   7    -0.153979385215E+04    0.69531E-03   -0.16782E-03 15315   0.194E-01    0.242E-01
DAV:   8    -0.153979368473E+04    0.16742E-03   -0.16472E-03 12420   0.136E-01    0.802E-02
DAV:   9    -0.153979368049E+04    0.42425E-05   -0.22896E-04  9030   0.638E-02    0.542E-02
DAV:  10    -0.153979368199E+04   -0.15026E-05   -0.62517E-05  7350   0.520E-02
   1 F= -.15397937E+04 E0= -.15397937E+04  d E =-.455870E-14
```

Transport needs the bands' slopes within a few kT of each edge, which a uniform mesh smooths over where a valley is narrow. So the levels were found on a 6×4×4 mesh, and its spacing was then halved, up to three times, wherever a band bends sharply near an edge. That gave 66 distinct k-points, 52 of them on the uniform mesh. 39 valence and 12 conduction bands come within 1.2 eV of the edges, and BoltzTraP2 fitted each by a Fourier series that reaches 95 Å in real space. The density, the levels and the fit took 13217 s on 60 CPUs (Intel Xeon).

These are the levels in eV that VASP returned at those k-points, beginning with the nearest to either edge. V1 is the highest valence level and C1 the lowest conduction level.

| k | V3 | V2 | V1 | C1 | C2 | C3 |
| --- | --- | --- | --- | --- | --- | --- |
| (0.5, 0.5, 0.5) | 2.6787 | 2.7209 | 2.8129 | 5.6660 | 5.8326 | 5.9245 |
| (0.333, 0.5, −0.25) | 2.6637 | 2.7049 | 2.8099 | 5.6301 | 5.7674 | 5.8559 |
| (0.083, −0.125, 0.5) | 2.6217 | 2.7358 | 2.7625 | 5.5177 | 5.5802 | 5.6656 |
| (0.083, 0, 0.5) | 2.6224 | 2.7416 | 2.7565 | 5.5214 | 5.5704 | 5.6743 |
| (0.167, −0.25, −0.25) | 2.6475 | 2.6998 | 2.7900 | 5.5221 | 5.6873 | 5.7140 |
| (0, 0, 0.5) | 2.6146 | 2.7422 | 2.7565 | 5.5230 | 5.5479 | 5.6604 |
| (0, 0.125, 0.375) | 2.6382 | 2.7202 | 2.7674 | 5.5235 | 5.5592 | 5.6536 |
| (0, 0, 0.375) | 2.6206 | 2.7352 | 2.7613 | 5.5264 | 5.5538 | 5.6452 |
| (0, 0.125, 0.5) | 2.6249 | 2.7335 | 2.7607 | 5.5275 | 5.5559 | 5.6511 |
| (0.333, 0.5, 0.5) | 2.6798 | 2.7197 | 2.7927 | 5.6355 | 5.7816 | 5.8354 |
| (0.167, 0.5, 0) | 2.6735 | 2.6995 | 2.7920 | 5.5872 | 5.6334 | 5.7044 |
| (0.083, 0, 0.375) | 2.6304 | 2.7352 | 2.7628 | 5.5309 | 5.5664 | 5.6568 |
| (0.167, −0.25, 0.5) | 2.6431 | 2.7247 | 2.7743 | 5.5317 | 5.6561 | 5.7107 |
| (0, 0.25, 0.25) | 2.6754 | 2.6982 | 2.7705 | 5.5324 | 5.5824 | 5.6374 |
| (0.5, 0.5, 0.25) | 2.6817 | 2.7243 | 2.7898 | 5.7038 | 5.7942 | 5.8517 |
| (0.167, 0, 0.5) | 2.6389 | 2.7394 | 2.7560 | 5.5329 | 5.6239 | 5.7402 |
| (0.333, −0.25, 0.5) | 2.6713 | 2.7248 | 2.7891 | 5.5922 | 5.8234 | 5.8620 |
| (0.333, 0.5, 0) | 2.6759 | 2.7059 | 2.7871 | 5.6899 | 5.7157 | 5.8057 |
| (0, 0, 0.25) | 2.6295 | 2.7247 | 2.7665 | 5.5353 | 5.5677 | 5.6246 |
| (0.167, −0.25, 0) | 2.6484 | 2.7075 | 2.7866 | 5.5658 | 5.6441 | 5.6885 |
| (0.167, 0.5, −0.25) | 2.6800 | 2.6996 | 2.7857 | 5.5562 | 5.6799 | 5.7189 |
| (0.5, 0.25, −0.25) | 2.6840 | 2.7245 | 2.7853 | 5.6905 | 5.8165 | 5.8647 |
| (0.333, −0.25, −0.25) | 2.6607 | 2.7139 | 2.7845 | 5.6094 | 5.7614 | 5.8798 |
| (0.083, 0.125, 0.375) | 2.6512 | 2.7190 | 2.7659 | 5.5391 | 5.5673 | 5.6619 |
| (0, 0.25, 0.5) | 2.6441 | 2.7202 | 2.7578 | 5.5410 | 5.5763 | 5.6350 |
| (0.5, 0.25, 0.5) | 2.6860 | 2.7265 | 2.7784 | 5.6774 | 5.7975 | 5.9272 |
| (0, 0, 0.125) | 2.6362 | 2.7175 | 2.7689 | 5.5451 | 5.5810 | 5.6088 |
| (0.083, −0.125, 0) | 2.6413 | 2.7136 | 2.7757 | 5.5500 | 5.6070 | 5.6238 |
| (0.083, 0, −0.125) | 2.6402 | 2.7184 | 2.7665 | 5.5467 | 5.6049 | 5.6256 |
| (0.167, 0, −0.25) | 2.6442 | 2.7264 | 2.7583 | 5.5484 | 5.6582 | 5.6826 |
| (0, 0, 0) | 2.6387 | 2.7150 | 2.7695 | 5.5494 | 5.5858 | 5.6037 |
| (0, 0.25, 0) | 2.6793 | 2.7032 | 2.7720 | 5.5587 | 5.5921 | 5.6077 |
| (0.333, 0.25, 0) | 2.6976 | 2.7186 | 2.7718 | 5.6919 | 5.7318 | 5.7516 |
| (0, 0.125, 0) | 2.6508 | 2.7117 | 2.7704 | 5.5519 | 5.5885 | 5.6039 |
| (0.333, 0.25, −0.25) | 2.6796 | 2.7245 | 2.7703 | 5.6729 | 5.7256 | 5.8236 |
| (0.083, 0, 0) | 2.6442 | 2.7164 | 2.7688 | 5.5561 | 5.6011 | 5.6178 |
| (0.333, −0.25, 0.25) | 2.6753 | 2.7440 | 2.7683 | 5.6476 | 5.7554 | 5.7873 |
| (0, 0.125, −0.125) | 2.6418 | 2.7214 | 2.7673 | 5.5557 | 5.5864 | 5.6027 |
| (0, 0.5, 0) | 2.6743 | 2.7322 | 2.7670 | 5.5735 | 5.5864 | 5.6265 |
| (0.167, 0, 0.25) | 2.6551 | 2.7289 | 2.7669 | 5.5663 | 5.6047 | 5.6855 |
| (0.333, −0.25, 0) | 2.6666 | 2.7305 | 2.7662 | 5.6766 | 5.7199 | 5.7746 |
| (0.167, 0, 0) | 2.6589 | 2.7203 | 2.7658 | 5.5792 | 5.6382 | 5.6575 |
| (0.5, 0.25, 0) | 2.6867 | 2.7251 | 2.7631 | 5.7429 | 5.7880 | 5.8244 |
| (0, 0.5, 0.25) | 2.6862 | 2.7147 | 2.7489 | 5.5599 | 5.6106 | 5.6286 |
| (0.167, −0.25, 0.25) | 2.6445 | 2.7416 | 2.7621 | 5.5985 | 5.6207 | 5.6547 |
| (0.083, 0.125, −0.125) | 2.6594 | 2.7207 | 2.7591 | 5.5664 | 5.6032 | 5.6163 |
| (0.167, 0.25, 0.25) | 2.6919 | 2.7123 | 2.7586 | 5.5812 | 5.6218 | 5.6869 |
| (0.167, 0.25, 0) | 2.6998 | 2.7213 | 2.7566 | 5.6037 | 5.6288 | 5.6606 |
| (0.167, 0.5, 0.25) | 2.6882 | 2.7059 | 2.7561 | 5.6017 | 5.6549 | 5.6791 |
| (0, 0.25, −0.25) | 2.6523 | 2.7301 | 2.7556 | 5.5695 | 5.5914 | 5.6000 |
| (0.333, 0, 0.25) | 2.6931 | 2.7325 | 2.7548 | 5.6308 | 5.7349 | 5.8373 |
| (0.333, 0.25, 0.25) | 2.6995 | 2.7175 | 2.7533 | 5.6725 | 5.7201 | 5.8075 |
| (0.5, 0.5, 0) | 2.6834 | 2.7410 | 2.7522 | 5.7514 | 5.8009 | 5.8174 |
| (0.167, 0.25, 0.5) | 2.6683 | 2.7107 | 2.7512 | 5.5939 | 5.6291 | 5.6797 |
| (0.333, 0, 0.5) | 2.6756 | 2.7281 | 2.7507 | 5.6114 | 5.7795 | 5.8117 |
| (0.5, 0.25, 0.25) | 2.6870 | 2.7319 | 2.7507 | 5.7237 | 5.7605 | 5.8550 |
| (0.333, 0, 0) | 2.6957 | 2.7289 | 2.7505 | 5.6839 | 5.7213 | 5.7482 |
| (0.333, 0.5, 0.25) | 2.6916 | 2.7407 | 2.7499 | 5.6964 | 5.7248 | 5.7975 |
| (0.5, 0, 0) | 2.6915 | 2.7299 | 2.7499 | 5.7397 | 5.7771 | 5.8282 |
| (0.5, 0, 0.25) | 2.6942 | 2.7228 | 2.7476 | 5.6995 | 5.7881 | 5.8873 |
| (0.167, 0.5, 0.5) | 2.6809 | 2.7144 | 2.7467 | 5.5914 | 5.6459 | 5.7037 |
| (0.333, 0.25, 0.5) | 2.6863 | 2.7260 | 2.7466 | 5.6887 | 5.7214 | 5.7713 |
| (0.333, 0, −0.25) | 2.6807 | 2.7246 | 2.7460 | 5.6434 | 5.7269 | 5.8391 |
| (0.5, 0, 0.5) | 2.6962 | 2.7119 | 2.7452 | 5.7062 | 5.7438 | 5.9501 |
| (0, 0.5, 0.5) | 2.6832 | 2.7105 | 2.7173 | 5.5787 | 5.5954 | 5.6252 |
| (0.167, 0.25, −0.25) | 2.6970 | 2.7234 | 2.7403 | 5.6094 | 5.6313 | 5.6713 |

BoltzTraP2 returned 2.8134 eV for the valence band's top and 5.5090 eV for the conduction band's bottom. Their difference is a gap of 2.696 eV, against 2.687 eV in the run that relaxed the cell, which had rVV10 and other settings. A semilocal gap is too narrow, and a hybrid functional widens it by mixing in exact exchange. In separate runs in our DFT code, the dielectric-dependent hybrid of r²SCAN made this state's gap 1.353 eV wider than r²SCAN did, so for transport the two sides were moved that much further apart. That matters only for carriers that heat excites across it, and leaves the masses as they are.

A series can swing between its points, so 36 further k-points beside the edges were calculated and kept out of the fit:

| k | V1 calculated | V1 fitted | C1 calculated | C1 fitted |
| --- | --- | --- | --- | --- |
| (0.005, −0.018, 0.489) | 2.7565 | 2.7567 | 5.5232 | 5.5231 |
| (−0.026, −0.013, −0.472) | 2.7576 | 2.7572 | 5.5235 | 5.5234 |
| (−0.016, 0.048, 0.429) | 2.7612 | 2.7598 | 5.5210 | 5.5214 |
| (−0.068, 0.088, −0.443) | 2.7575 | 2.7606 | 5.5235 | 5.5242 |
| (0.005, 0.232, 0.239) | 2.7707 | 2.7710 | 5.5332 | 5.5334 |
| (−0.026, 0.237, 0.278) | 2.7730 | 2.7720 | 5.5244 | 5.5241 |
| (−0.016, 0.298, 0.179) | 2.7733 | 2.7726 | 5.5369 | 5.5399 |
| (−0.068, 0.338, 0.307) | 2.7739 | 2.7707 | 5.5261 | 5.5260 |
| (0.171, −0.018, 0.489) | 2.7564 | 2.7572 | 5.5319 | 5.5315 |
| (0.14, −0.013, −0.472) | 2.7561 | 2.7565 | 5.5247 | 5.5248 |
| (0.15, 0.048, 0.429) | 2.7610 | 2.7575 | 5.5400 | 5.5397 |
| (0.099, 0.088, −0.443) | 2.7551 | 2.7566 | 5.5370 | 5.5378 |
| (0.171, 0.482, −0.011) | 2.7918 | 2.7917 | 5.5892 | 5.5895 |
| (0.14, 0.487, 0.028) | 2.7861 | 2.7851 | 5.5851 | 5.5825 |
| (0.15, −0.452, −0.071) | 2.7957 | 2.7959 | 5.5614 | 5.5675 |
| (0.099, −0.412, 0.057) | 2.7839 | 2.7798 | 5.5717 | 5.5689 |
| (0.171, −0.268, 0.489) | 2.7741 | 2.7737 | 5.5370 | 5.5382 |
| (0.14, −0.263, −0.472) | 2.7740 | 2.7725 | 5.5264 | 5.5259 |
| (0.15, −0.202, 0.429) | 2.7647 | 2.7678 | 5.5370 | 5.5410 |
| (0.099, −0.162, −0.443) | 2.7690 | 2.7669 | 5.5134 | 5.5122 |
| (0.171, −0.268, −0.261) | 2.7916 | 2.7919 | 5.5231 | 5.5227 |
| (0.14, −0.263, −0.222) | 2.7896 | 2.7893 | 5.5207 | 5.5224 |
| (0.15, −0.202, −0.321) | 2.7817 | 2.7802 | 5.5139 | 5.5124 |
| (0.099, −0.162, −0.193) | 2.7787 | 2.7780 | 5.5220 | 5.5229 |
| (0.338, 0.482, 0.489) | 2.7895 | 2.7890 | 5.6435 | 5.6447 |
| (0.307, 0.487, −0.472) | 2.7889 | 2.7886 | 5.6256 | 5.6264 |
| (0.317, −0.452, 0.429) | 2.7832 | 2.7809 | 5.6338 | 5.6351 |
| (0.265, −0.412, −0.443) | 2.7947 | 2.7944 | 5.5802 | 5.5780 |
| (0.338, 0.482, −0.261) | 2.8096 | 2.8093 | 5.6341 | 5.6340 |
| (0.307, 0.487, −0.222) | 2.8083 | 2.8079 | 5.6215 | 5.6224 |
| (0.317, −0.452, −0.321) | 2.8097 | 2.8107 | 5.6070 | 5.6038 |
| (0.265, −0.412, −0.193) | 2.8069 | 2.8098 | 5.5854 | 5.5865 |
| (−0.495, 0.482, 0.489) | 2.8126 | 2.8127 | 5.6660 | 5.6659 |
| (0.474, 0.487, −0.472) | 2.8126 | 2.8128 | 5.6653 | 5.6651 |
| (0.484, −0.452, 0.429) | 2.8104 | 2.8108 | 5.6678 | 5.6671 |
| (0.432, −0.412, −0.443) | 2.8096 | 2.8103 | 5.6511 | 5.6486 |

Over all the bands, weighted by how near each level is to its edge, the root mean square miss is 2.3 meV. The series overshoots the calculated edges by 9 meV at most.

#### Valleys and band edges

A valley is a minimum of a band's distance from the gap. Minima with a barrier of under 15 meV between them count as one valley, which is placed at a point of symmetry if it holds one, and its depth is that of its lowest point. These lie within 0.3 eV of their edge. Copies are those that symmetry makes, less any that are joined in that way, and more copies or bands hold more carriers at the same energy.

| Carriers | k | Depth (eV) | Copies | Bands |
| --- | --- | --- | --- | --- |
| holes | (0.5, 0.5, 0.5) | 0.000 | 1 | 1 |
| holes | (0, 0, 0.5) | 0.068 | 1 | 1 |
| holes | (0.5, 0, 0.5) | 0.110 | 1 | 1 |
| holes | (0.5, 0, 0.5) | 0.138 | 1 | 1 |
| electrons | (0, 0, 0.5) | 0.000 | 1 | 1 |
| electrons | (0, 0, 0.5) | 0.039 | 1 | 1 |
| electrons | (0, 0.5, 0.5) | 0.128 | 1 | 1 |

The highest valence band is 0.10 eV wide among the calculated points, and the lowest conduction band 0.23 eV.

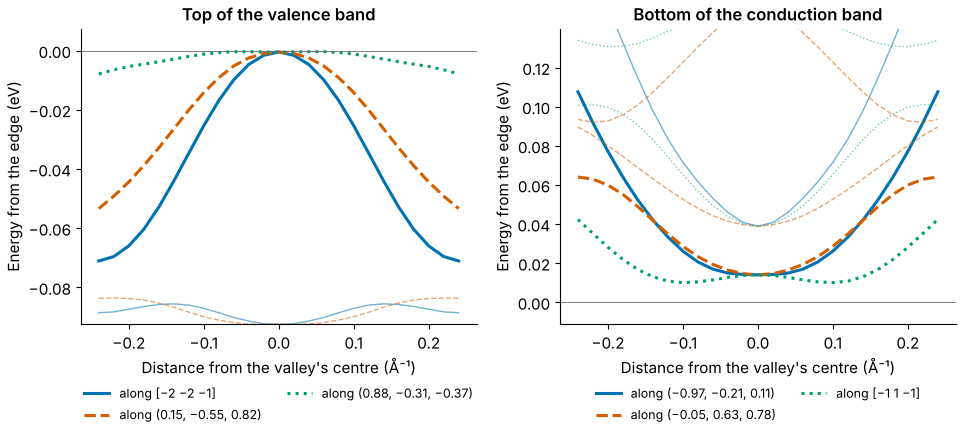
The interpolated bands of state S4 of BaSrHgPbO4 (S21) near each edge, in r²SCAN, along the three principal axes of that side's conductivity. Thick lines are the band at the edge, and thin ones any of the next three that come into view. The two panels have their own scales.

The band at the holes' edge, in eV from that edge, through k = (0.5, 0.5, 0.5):

| Distance (Å⁻¹) | Along [−2 −2 −1] | Along (0.15, −0.55, 0.82) | Along (0.88, −0.31, −0.37) |
| --- | --- | --- | --- |
| −0.24 | −0.0711 | −0.0534 | −0.0079 |
| −0.22 | −0.0696 | −0.0492 | −0.0065 |
| −0.20 | −0.0660 | −0.0444 | −0.0054 |
| −0.18 | −0.0604 | −0.0389 | −0.0046 |
| −0.16 | −0.0529 | −0.0329 | −0.0038 |
| −0.14 | −0.0441 | −0.0265 | −0.0029 |
| −0.12 | −0.0347 | −0.0201 | −0.0020 |
| −0.10 | −0.0254 | −0.0142 | −0.0012 |
| −0.08 | −0.0169 | −0.0092 | −0.0007 |
| −0.06 | −0.0099 | −0.0052 | −0.0004 |
| −0.04 | −0.0047 | −0.0025 | −0.0004 |
| −0.02 | −0.0016 | −0.0010 | −0.0005 |
| 0.00 | −0.0005 | −0.0005 | −0.0005 |
| 0.02 | −0.0016 | −0.0010 | −0.0005 |
| 0.04 | −0.0047 | −0.0025 | −0.0004 |
| 0.06 | −0.0099 | −0.0052 | −0.0004 |
| 0.08 | −0.0169 | −0.0092 | −0.0007 |
| 0.10 | −0.0254 | −0.0142 | −0.0012 |
| 0.12 | −0.0347 | −0.0201 | −0.0020 |
| 0.14 | −0.0441 | −0.0265 | −0.0029 |
| 0.16 | −0.0529 | −0.0329 | −0.0038 |
| 0.18 | −0.0604 | −0.0389 | −0.0046 |
| 0.20 | −0.0660 | −0.0444 | −0.0054 |
| 0.22 | −0.0696 | −0.0492 | −0.0065 |
| 0.24 | −0.0711 | −0.0534 | −0.0079 |

Its rise is its mean move away from the gap at ±0.04 Å⁻¹, and a parabola has m/mₑ = 3.81 eV Å² × k² over that rise. These masses are the fitted series' at this one point, and the next section's average over all the warm carriers. A rise that is smaller than the fit's miss of 2.3 meV gives only a rough one.

| Along | Rise (meV) | Mass (mₑ) |
| --- | --- | --- |
| [−2 −2 −1] | 4.20 | 1.5 |
| (0.15, −0.55, 0.82) | 2.00 | 3.0 |
| (0.88, −0.31, −0.37) | −0.10 | flat |

The band at the electrons' edge, in eV from that edge, through k = (0, 0, 0.5):

| Distance (Å⁻¹) | Along (−0.97, −0.21, 0.11) | Along (−0.05, 0.63, 0.78) | Along [−1 1 −1] |
| --- | --- | --- | --- |
| −0.24 | 0.1076 | 0.0640 | 0.0423 |
| −0.22 | 0.0917 | 0.0629 | 0.0351 |
| −0.20 | 0.0771 | 0.0599 | 0.0281 |
| −0.18 | 0.0639 | 0.0551 | 0.0218 |
| −0.16 | 0.0522 | 0.0488 | 0.0167 |
| −0.14 | 0.0420 | 0.0418 | 0.0130 |
| −0.12 | 0.0333 | 0.0349 | 0.0108 |
| −0.10 | 0.0261 | 0.0286 | 0.0100 |
| −0.08 | 0.0206 | 0.0233 | 0.0104 |
| −0.06 | 0.0169 | 0.0193 | 0.0114 |
| −0.04 | 0.0149 | 0.0164 | 0.0127 |
| −0.02 | 0.0142 | 0.0146 | 0.0137 |
| 0.00 | 0.0140 | 0.0140 | 0.0140 |
| 0.02 | 0.0142 | 0.0146 | 0.0137 |
| 0.04 | 0.0149 | 0.0164 | 0.0127 |
| 0.06 | 0.0169 | 0.0193 | 0.0114 |
| 0.08 | 0.0206 | 0.0233 | 0.0104 |
| 0.10 | 0.0261 | 0.0286 | 0.0100 |
| 0.12 | 0.0333 | 0.0349 | 0.0108 |
| 0.14 | 0.0420 | 0.0418 | 0.0130 |
| 0.16 | 0.0522 | 0.0488 | 0.0167 |
| 0.18 | 0.0639 | 0.0551 | 0.0218 |
| 0.20 | 0.0771 | 0.0599 | 0.0281 |
| 0.22 | 0.0917 | 0.0629 | 0.0351 |
| 0.24 | 0.1076 | 0.0640 | 0.0423 |

Its rises and masses are found in the same way. A rise that is smaller than the fit's miss gives only a rough mass.

| Along | Rise (meV) | Mass (mₑ) |
| --- | --- | --- |
| (−0.97, −0.21, 0.11) | 0.90 | 6.8 |
| (−0.05, 0.63, 0.78) | 2.40 | 2.5 |
| [−1 1 −1] | −1.30 | bends towards the gap |

#### Effective masses

The mass that counts for conduction averages over every valley and band that the carriers occupy. With one time τ between collisions, σ = ne²τ/m, so the calculated σ/τ and n give the tensor 1/m without any knowledge of τ.

For holes at 300 K, BoltzTraP2 returned these densities and conductivities, with σ/τ in 10¹⁶ S/(m s):

| Fermi level into the band (eV) | Holes per cm³ | xx | xy | xz | yy | yz | zz |
| --- | --- | --- | --- | --- | --- | --- | --- |
| −0.270 | 1.10×10¹⁶ | 0.0022 | 0.0018 | 0.0015 | 0.0053 | 0.0005 | 0.0041 |
| −0.250 | 2.39×10¹⁶ | 0.0047 | 0.0039 | 0.0033 | 0.0115 | 0.0012 | 0.0088 |
| −0.230 | 5.18×10¹⁶ | 0.0102 | 0.0084 | 0.0072 | 0.0249 | 0.0026 | 0.0191 |
| −0.210 | 1.12×10¹⁷ | 0.0221 | 0.0182 | 0.0155 | 0.0540 | 0.0056 | 0.0414 |
| −0.190 | 2.43×10¹⁷ | 0.0479 | 0.0395 | 0.0337 | 0.1171 | 0.0121 | 0.0898 |
| −0.170 | 5.27×10¹⁷ | 0.1039 | 0.0855 | 0.0730 | 0.2537 | 0.0263 | 0.1945 |
| −0.150 | 1.14×10¹⁸ | 0.2249 | 0.1852 | 0.1580 | 0.5494 | 0.0568 | 0.4211 |
| −0.130 | 2.47×10¹⁸ | 0.4865 | 0.4006 | 0.3415 | 1.1884 | 0.1229 | 0.9108 |
| −0.110 | 5.35×10¹⁸ | 1.0500 | 0.8646 | 0.7362 | 2.5637 | 0.2648 | 1.9651 |
| −0.090 | 1.15×10¹⁹ | 2.2544 | 1.8569 | 1.5769 | 5.5007 | 0.5668 | 4.2168 |
| −0.070 | 2.48×10¹⁹ | 4.7884 | 3.9465 | 3.3326 | 11.6667 | 1.1963 | 8.9463 |
| −0.050 | 5.25×10¹⁹ | 9.9477 | 8.2095 | 6.8506 | 24.1657 | 2.4519 | 18.5407 |

Between those rows, the 1.0×10¹⁷ holes per cm³ of a net doping of 10¹⁷ have this σ/τ, in the same unit:

```
    0.019700     0.016217     0.013840
    0.016217     0.048129     0.004981
    0.013840     0.004981     0.036885
```

Dividing by ne²/mₑ = 0.2818, also in that unit, gives 1/m in 1/mₑ:

```
    0.06991     0.05755     0.04911
    0.05755     0.17079     0.01767
    0.04911     0.01767     0.13089
```

Its principal masses are 4.7 along [2 2 1], 7.8 along (0.15, −0.55, 0.82) and over 30 along (0.88, −0.31, −0.37). The conductivity mass of grains side by side is their harmonic mean, 8.07 mₑ. The Fermi level lies 0.213 eV from the edge, inside the gap, where one parabolic band of free electrons would hold 6.63×10¹⁵ per cm³. The density-of-states mass is therefore (1.00×10¹⁷/6.63×10¹⁵)^(2/3) = 6.11 mₑ.

With four different tenths of the k-points left out of the fit, though never the two at the edges, the conductivity mass is 8.195, 8.444, 8.473 and 8.490. Its largest change, 0.42 mₑ, is taken as the error from the sampling.

For electrons at 300 K, BoltzTraP2 returned these densities and conductivities, with σ/τ in 10¹⁶ S/(m s):

| Fermi level into the band (eV) | Electrons per cm³ | xx | xy | xz | yy | yz | zz |
| --- | --- | --- | --- | --- | --- | --- | --- |
| −0.250 | 1.08×10¹⁶ | 0.0150 | 0.0018 | −0.0010 | 0.0074 | 0.0004 | 0.0074 |
| −0.230 | 2.33×10¹⁶ | 0.0326 | 0.0040 | −0.0022 | 0.0161 | 0.0010 | 0.0161 |
| −0.210 | 5.05×10¹⁶ | 0.0706 | 0.0086 | −0.0049 | 0.0349 | 0.0021 | 0.0349 |
| −0.190 | 1.09×10¹⁷ | 0.1530 | 0.0186 | −0.0106 | 0.0756 | 0.0046 | 0.0756 |
| −0.170 | 2.37×10¹⁷ | 0.3316 | 0.0404 | −0.0229 | 0.1639 | 0.0099 | 0.1638 |
| −0.150 | 5.14×10¹⁷ | 0.7184 | 0.0874 | −0.0495 | 0.3549 | 0.0214 | 0.3548 |
| −0.130 | 1.11×10¹⁸ | 1.5556 | 0.1891 | −0.1070 | 0.7681 | 0.0463 | 0.7678 |
| −0.110 | 2.41×10¹⁸ | 3.3643 | 0.4081 | −0.2306 | 1.6590 | 0.1000 | 1.6580 |
| −0.090 | 5.19×10¹⁸ | 7.2565 | 0.8762 | −0.4931 | 3.5686 | 0.2150 | 3.5646 |
| −0.070 | 1.11×10¹⁹ | 15.5652 | 1.8609 | −1.0384 | 7.6099 | 0.4579 | 7.5934 |
| −0.050 | 2.36×10¹⁹ | 33.0098 | 3.8647 | −2.1180 | 15.9410 | 0.9560 | 15.8725 |
| −0.030 | 4.89×10¹⁹ | 68.4900 | 7.6773 | −4.0505 | 32.2541 | 1.9176 | 31.9836 |
| −0.010 | 9.74×10¹⁹ | 136.8140 | 14.0651 | −6.8583 | 61.3798 | 3.5650 | 60.4399 |

Between those rows, the 1.0×10¹⁷ electrons per cm³ of a net doping of 10¹⁷ have this σ/τ, in the same unit:

```
    0.139756     0.017017    -0.009645
    0.017017     0.069074     0.004166
   -0.009645     0.004166     0.069059
```

Dividing by ne²/mₑ = 0.2818, also in that unit, gives 1/m in 1/mₑ:

```
    0.49595     0.06039    -0.03423
    0.06039     0.24512     0.01478
   -0.03423     0.01478     0.24507
```

Its principal masses are 1.9 along (0.97, 0.21, −0.11), 3.9 along (−0.05, 0.63, 0.78) and 4.7 along [−1 1 −1]. The conductivity mass of grains side by side is their harmonic mean, 3.04 mₑ. The Fermi level lies 0.192 eV from the edge, inside the gap, where one parabolic band of free electrons would hold 1.47×10¹⁶ per cm³. The density-of-states mass is therefore (1.00×10¹⁷/1.47×10¹⁶)^(2/3) = 3.59 mₑ.

With four different tenths of the k-points left out of the fit, though never the two at the edges, the conductivity mass is 3.012, 3.004, 3.148 and 3.045. Its largest change, 0.11 mₑ, is taken as the error from the sampling. BoltzTraP2's four fits and sums, for both carriers, took 23 s on 4 CPUs (AMD EPYC).

Hotter carriers reach further from the edge, where a band is no longer a parabola and other valleys begin:

| Carriers | T (K) | Lightest | Middle | Heaviest | Conductivity mass | Density-of-states mass |
| --- | --- | --- | --- | --- | --- | --- |
| holes | 300 | 4.66 | 7.80 | over 30 | 8.07 | 6.11 |
| holes | 600 | 10.9 | 18.6 | over 30 | 18.5 | 6.23 |
| holes | 900 | 16.7 | over 30 | over 30 | 28.4 | 5.79 |
| electrons | 300 | 1.95 | 3.86 | 4.67 | 3.04 | 3.59 |
| electrons | 600 | 2.03 | 7.29 | 7.90 | 3.97 | 3.80 |
| electrons | 900 | 2.28 | 9.93 | 11.6 | 4.79 | 3.73 |

#### The undoped crystal

A band holds carriers as N = 2(m kT/2πħ²)^(3/2) levels at its edge would, with m the density-of-states mass above. Heat then excites nᵢ = √(N_c N_v) exp(−E_g/2kT) of each kind. The gap is 2.696 + 1.353 = 4.049 eV, with the correction from the dielectric-dependent hybrid of r²SCAN, and is kept at its value for atoms at rest. Hybrids differ in how much exact exchange they mix in, and so in the gap. In the calculation of this polymorph's optics, HSE06 widens it by 3.312 − 2.693 = 0.619 eV. That would multiply nᵢ at 300 K by exp((1.353 − 0.619) eV/2kT), which is about 1.5×10⁶, and shows how uncertain nᵢ is.

| T (K) | N_c (per cm³) | N_v (per cm³) | E_g/2kT | nᵢ (per cm³) | Fermi level above the valence top (eV) |
| --- | --- | --- | --- | --- | --- |
| 300 | 1.70×10²⁰ | 3.79×10²⁰ | 78.30 | 2.50×10⁻¹⁴ | 2.035 |
| 600 | 5.26×10²⁰ | 1.10×10²¹ | 39.15 | 7560 | 2.043 |
| 900 | 9.40×10²⁰ | 1.82×10²¹ | 26.10 | 6.04×10⁹ | 2.050 |

#### Limits

A mass's error bar is its largest change when a tenth of the k-points is left out of the fit. That covers the sampling alone, and not the functional or the model. Along (−0.34, −0.03, 0.94) and (0.93, −0.20, 0.32) the electrons' mass is over 3, so their motion that way would be by hopping, and band transport's values along it aren't to be believed. Spin–orbit coupling is left out of S21 and S4, though heavy elements make up much of a band edge in the run that relaxed the cell, so that side's mass is uncertain. No Boltzmann mobility of S21 is given for holes. The holes' conductivity mass is over 3 electron masses, so they would go only about an atomic spacing between collisions, and band transport doesn't describe them. No Boltzmann mobility of S21 is given for electrons. It would need the static permittivity and the elastic constants of this cell from DFT. Whether the crystal can be doped is a question for its defects.

## Thermoelectric transport

The bands are VASP's, in r²SCAN, with a Hubbard U where the polymorph has one.

### Thermoelectric transport in BaSrHgPbO4 (S21)

State S21 stands for the polymorph. Values are also given for S4, which has no share of its own. The bands, and any rates of scattering, are those of the calculation of the carriers.

### Ordering S21

#### From the bands alone

The Seebeck coefficient S is the mean entropy that a carrier takes with it, over its charge. It depends on how the time between collisions changes with energy, and not on its size, so with few carriers, all of one kind, the bands nearly settle it. Rigid bands are filled to each doping. Two simple models show how much it hangs on the scattering: one time for all carriers, and a rate in proportion to the density of states, as sound waves give. σ/τ is the conductivity for each second of that one time. A mean S is tr(σS)/tr σ, in which each direction counts by its conductivity, so off-diagonal terms can put it outside the three entries shown. The second model's rate can turn the sign of S, which is that model's doing and no prediction. Where heat excites about as many carriers as the doping gives, electrons and holes cancel in S, which then hangs on the gap and on the ratio of their times.

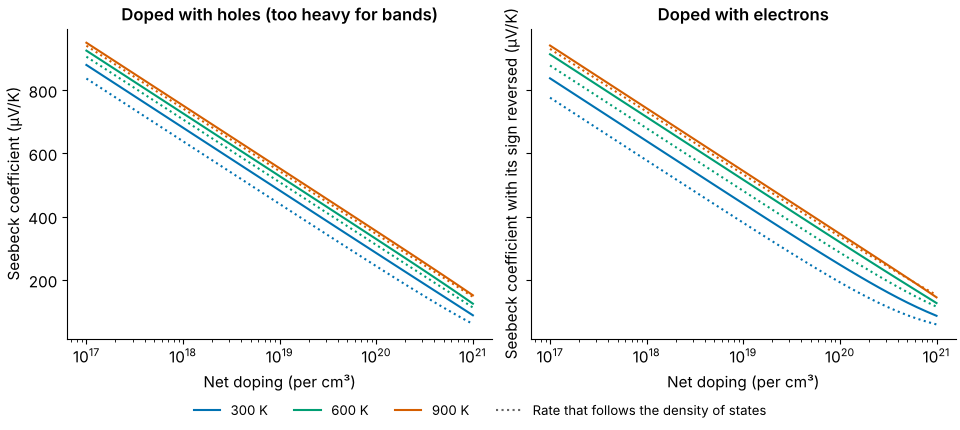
The Seebeck coefficient of state S21 of BaSrHgPbO4 from its bands alone, for grains side by side. Solid lines give every carrier the same time between collisions, and dotted ones a rate of scattering in proportion to the density of states. Where the carriers are too heavy for bands, the values are only formal.

With holes, which are too heavy for band transport, so that these are formal values, BoltzTraP2's sums give the following, with S in μV/K:

| T (K) | Net doping per cm³ | Fermi level into the band (eV) | S xx | S yy | S zz | Mean S | Mean S in the second model | σ/τ (S/(m s)) |
| --- | --- | --- | --- | --- | --- | --- | --- | --- |
| 300 | 10¹⁷ | −0.219 | +906 | +886 | +876 | +880 | +837 | 4.17×10¹⁴ |
| 300 | 3×10¹⁷ | −0.191 | +811 | +791 | +781 | +785 | +742 | 1.25×10¹⁵ |
| 300 | 10¹⁸ | −0.160 | +708 | +688 | +677 | +681 | +638 | 4.17×10¹⁵ |
| 300 | 3×10¹⁸ | −0.131 | +613 | +593 | +583 | +587 | +544 | 1.25×10¹⁶ |
| 300 | 10¹⁹ | −0.100 | +509 | +489 | +479 | +483 | +440 | 4.15×10¹⁶ |
| 300 | 3×10¹⁹ | −0.071 | +415 | +394 | +384 | +388 | +346 | 1.24×10¹⁷ |
| 300 | 10²⁰ | −0.039 | +314 | +291 | +281 | +285 | +243 | 4.00×10¹⁷ |
| 300 | 3×10²⁰ | −0.007 | +224 | +196 | +186 | +191 | +153 | 1.10×10¹⁸ |
| 300 | 10²¹ | +0.035 | +134 | +93 | +80 | +88 | +61 | 2.78×10¹⁸ |
| 600 | 10¹⁷ | −0.490 | +956 | +931 | +918 | +925 | +906 | 2.16×10¹⁴ |
| 600 | 3×10¹⁷ | −0.433 | +862 | +836 | +824 | +830 | +811 | 6.49×10¹⁴ |
| 600 | 10¹⁸ | −0.371 | +758 | +732 | +720 | +727 | +707 | 2.16×10¹⁵ |
| 600 | 3×10¹⁸ | −0.314 | +663 | +637 | +625 | +632 | +613 | 6.48×10¹⁵ |
| 600 | 10¹⁹ | −0.252 | +559 | +534 | +521 | +528 | +509 | 2.16×10¹⁶ |
| 600 | 3×10¹⁹ | −0.195 | +465 | +439 | +427 | +433 | +414 | 6.44×10¹⁶ |
| 600 | 10²⁰ | −0.131 | +361 | +335 | +322 | +329 | +311 | 2.11×10¹⁷ |
| 600 | 3×10²⁰ | −0.072 | +265 | +239 | +226 | +233 | +216 | 5.99×10¹⁷ |
| 600 | 10²¹ | +0.001 | +157 | +131 | +116 | +125 | +113 | 1.66×10¹⁸ |
| 900 | 10¹⁷ | −0.771 | +976 | +958 | +945 | +950 | +941 | 1.46×10¹⁴ |
| 900 | 3×10¹⁷ | −0.685 | +882 | +863 | +851 | +855 | +846 | 4.37×10¹⁴ |
| 900 | 10¹⁸ | −0.592 | +778 | +759 | +747 | +752 | +742 | 1.46×10¹⁵ |
| 900 | 3×10¹⁸ | −0.507 | +683 | +665 | +652 | +657 | +647 | 4.37×10¹⁵ |
| 900 | 10¹⁹ | −0.413 | +579 | +561 | +549 | +553 | +544 | 1.45×10¹⁶ |
| 900 | 3×10¹⁹ | −0.328 | +485 | +466 | +454 | +458 | +449 | 4.34×10¹⁶ |
| 900 | 10²⁰ | −0.233 | +381 | +362 | +350 | +354 | +345 | 1.43×10¹⁷ |
| 900 | 3×10²⁰ | −0.145 | +285 | +267 | +254 | +259 | +250 | 4.11×10¹⁷ |
| 900 | 10²¹ | −0.039 | +177 | +160 | +147 | +151 | +147 | 1.19×10¹⁸ |

With four different tenths of the k-points left out of the fit, the mean S at 300 K and 10¹⁹ holes per cm³ is +481.6, +482.2, +483.2 and +483.0.

With electrons, BoltzTraP2's sums give the following, with S in μV/K:

| T (K) | Net doping per cm³ | Fermi level into the band (eV) | S xx | S yy | S zz | Mean S | Mean S in the second model | σ/τ (S/(m s)) |
| --- | --- | --- | --- | --- | --- | --- | --- | --- |
| 300 | 10¹⁷ | −0.191 | −810 | −858 | −823 | −837 | −776 | 1.08×10¹⁵ |
| 300 | 3×10¹⁷ | −0.162 | −715 | −764 | −728 | −743 | −682 | 3.25×10¹⁵ |
| 300 | 10¹⁸ | −0.131 | −611 | −660 | −624 | −639 | −578 | 1.08×10¹⁶ |
| 300 | 3×10¹⁸ | −0.103 | −517 | −566 | −530 | −545 | −484 | 3.24×10¹⁶ |
| 300 | 10¹⁹ | −0.071 | −413 | −462 | −426 | −441 | −381 | 1.08×10¹⁷ |
| 300 | 3×10¹⁹ | −0.042 | −320 | −369 | −332 | −348 | −288 | 3.20×10¹⁷ |
| 300 | 10²⁰ | −0.007 | −219 | −269 | −230 | −248 | −193 | 1.04×10¹⁸ |
| 300 | 3×10²⁰ | +0.030 | −133 | −184 | −140 | −164 | −117 | 2.88×10¹⁸ |
| 300 | 10²¹ | +0.089 | −61 | −102 | −51 | −87 | −59 | 7.96×10¹⁸ |
| 600 | 10¹⁷ | −0.441 | −889 | −930 | −884 | −913 | −878 | 8.15×10¹⁴ |
| 600 | 3×10¹⁷ | −0.384 | −795 | −836 | −789 | −819 | −783 | 2.44×10¹⁵ |
| 600 | 10¹⁸ | −0.321 | −691 | −732 | −685 | −715 | −680 | 8.14×10¹⁵ |
| 600 | 3×10¹⁸ | −0.265 | −596 | −637 | −591 | −620 | −585 | 2.44×10¹⁶ |
| 600 | 10¹⁹ | −0.202 | −493 | −533 | −487 | −517 | −481 | 8.13×10¹⁶ |
| 600 | 3×10¹⁹ | −0.145 | −398 | −439 | −392 | −422 | −388 | 2.43×10¹⁷ |
| 600 | 10²⁰ | −0.080 | −296 | −336 | −289 | −319 | −286 | 7.98×10¹⁷ |
| 600 | 3×10²⁰ | −0.017 | −204 | −242 | −195 | −227 | −199 | 2.30×10¹⁸ |
| 600 | 10²¹ | +0.068 | −112 | −138 | −93 | −127 | −115 | 6.80×10¹⁸ |
| 900 | 10¹⁷ | −0.707 | −931 | −950 | −916 | −941 | −931 | 6.64×10¹⁴ |
| 900 | 3×10¹⁷ | −0.621 | −836 | −856 | −821 | −847 | −836 | 1.99×10¹⁵ |
| 900 | 10¹⁸ | −0.528 | −732 | −752 | −718 | −743 | −732 | 6.64×10¹⁵ |
| 900 | 3×10¹⁸ | −0.443 | −638 | −657 | −623 | −648 | −637 | 1.99×10¹⁶ |
| 900 | 10¹⁹ | −0.349 | −534 | −553 | −519 | −544 | −534 | 6.63×10¹⁶ |
| 900 | 3×10¹⁹ | −0.263 | −440 | −459 | −425 | −450 | −440 | 1.98×10¹⁷ |
| 900 | 10²⁰ | −0.168 | −336 | −355 | −321 | −346 | −337 | 6.54×10¹⁷ |
| 900 | 3×10²⁰ | −0.077 | −243 | −259 | −226 | −251 | −246 | 1.90×10¹⁸ |
| 900 | 10²¹ | +0.039 | −145 | −150 | −122 | −145 | −152 | 5.72×10¹⁸ |

With four different tenths of the k-points left out of the fit, the mean S at 300 K and 10¹⁹ electrons per cm³ is −441.2, −441.3, −441.1 and −440.8.

### Ordering S4

#### From the bands alone

The Seebeck coefficient S is the mean entropy that a carrier takes with it, over its charge. It depends on how the time between collisions changes with energy, and not on its size, so with few carriers, all of one kind, the bands nearly settle it. Rigid bands are filled to each doping. Two simple models show how much it hangs on the scattering: one time for all carriers, and a rate in proportion to the density of states, as sound waves give. σ/τ is the conductivity for each second of that one time. A mean S is tr(σS)/tr σ, in which each direction counts by its conductivity, so off-diagonal terms can put it outside the three entries shown. The second model's rate can turn the sign of S, which is that model's doing and no prediction. Where heat excites about as many carriers as the doping gives, electrons and holes cancel in S, which then hangs on the gap and on the ratio of their times.

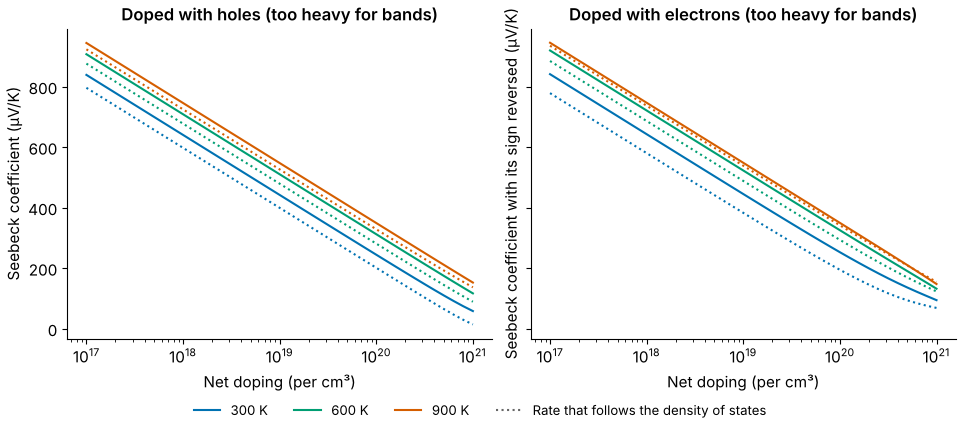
The Seebeck coefficient of state S4 of BaSrHgPbO4 (S21) from its bands alone, for grains side by side. Solid lines give every carrier the same time between collisions, and dotted ones a rate of scattering in proportion to the density of states. Where the carriers are too heavy for bands, the values are only formal.

With holes, which are too heavy for band transport, so that these are formal values, BoltzTraP2's sums give the following, with S in μV/K:

| T (K) | Net doping per cm³ | Fermi level into the band (eV) | S xx | S yy | S zz | Mean S | Mean S in the second model | σ/τ (S/(m s)) |
| --- | --- | --- | --- | --- | --- | --- | --- | --- |
| 300 | 10¹⁷ | −0.213 | +865 | +832 | +845 | +839 | +796 | 3.49×10¹⁴ |
| 300 | 3×10¹⁷ | −0.185 | +770 | +738 | +751 | +744 | +702 | 1.05×10¹⁵ |
| 300 | 10¹⁸ | −0.153 | +666 | +634 | +647 | +640 | +598 | 3.49×10¹⁵ |
| 300 | 3×10¹⁸ | −0.125 | +571 | +539 | +552 | +546 | +503 | 1.04×10¹⁶ |
| 300 | 10¹⁹ | −0.094 | +468 | +436 | +448 | +442 | +399 | 3.46×10¹⁶ |
| 300 | 3×10¹⁹ | −0.065 | +373 | +341 | +354 | +348 | +305 | 1.02×10¹⁷ |
| 300 | 10²⁰ | −0.032 | +271 | +238 | +250 | +244 | +201 | 3.21×10¹⁷ |
| 300 | 3×10²⁰ | 0.000 | +180 | +146 | +155 | +152 | +107 | 8.19×10¹⁷ |
| 300 | 10²¹ | +0.044 | +97 | +57 | +51 | +58 | +14 | 1.65×10¹⁸ |
| 600 | 10¹⁷ | −0.481 | +940 | +908 | +899 | +907 | +876 | 1.52×10¹⁴ |
| 600 | 3×10¹⁷ | −0.424 | +846 | +813 | +805 | +813 | +781 | 4.57×10¹⁴ |
| 600 | 10¹⁸ | −0.362 | +742 | +709 | +701 | +709 | +678 | 1.52×10¹⁵ |
| 600 | 3×10¹⁸ | −0.305 | +647 | +615 | +606 | +614 | +583 | 4.57×10¹⁵ |
| 600 | 10¹⁹ | −0.243 | +543 | +511 | +502 | +510 | +479 | 1.52×10¹⁶ |
| 600 | 3×10¹⁹ | −0.186 | +449 | +417 | +408 | +416 | +385 | 4.52×10¹⁶ |
| 600 | 10²⁰ | −0.122 | +346 | +313 | +303 | +312 | +281 | 1.47×10¹⁷ |
| 600 | 3×10²⁰ | −0.062 | +252 | +220 | +208 | +218 | +187 | 4.07×10¹⁷ |
| 600 | 10²¹ | +0.012 | +152 | +121 | +100 | +117 | +89 | 1.06×10¹⁸ |
| 900 | 10¹⁷ | −0.761 | +978 | +955 | +928 | +944 | +923 | 9.94×10¹³ |
| 900 | 3×10¹⁷ | −0.675 | +883 | +860 | +833 | +850 | +829 | 2.98×10¹⁴ |
| 900 | 10¹⁸ | −0.582 | +780 | +757 | +730 | +746 | +725 | 9.94×10¹⁴ |
| 900 | 3×10¹⁸ | −0.497 | +685 | +662 | +635 | +651 | +630 | 2.98×10¹⁵ |
| 900 | 10¹⁹ | −0.403 | +581 | +558 | +531 | +548 | +527 | 9.91×10¹⁵ |
| 900 | 3×10¹⁹ | −0.318 | +487 | +464 | +436 | +453 | +432 | 2.96×10¹⁶ |
| 900 | 10²⁰ | −0.223 | +383 | +360 | +332 | +349 | +329 | 9.69×10¹⁶ |
| 900 | 3×10²⁰ | −0.134 | +289 | +267 | +237 | +255 | +235 | 2.77×10¹⁷ |
| 900 | 10²¹ | −0.028 | +187 | +168 | +130 | +152 | +137 | 7.82×10¹⁷ |

With four different tenths of the k-points left out of the fit, the mean S at 300 K and 10¹⁹ holes per cm³ is +441.2, +442.3, +442.2 and +439.4.

With electrons, which are too heavy for band transport, so that these are formal values, BoltzTraP2's sums give the following, with S in μV/K:

| T (K) | Net doping per cm³ | Fermi level into the band (eV) | S xx | S yy | S zz | Mean S | Mean S in the second model | σ/τ (S/(m s)) |
| --- | --- | --- | --- | --- | --- | --- | --- | --- |
| 300 | 10¹⁷ | −0.192 | −885 | −805 | −803 | −841 | −779 | 9.26×10¹⁴ |
| 300 | 3×10¹⁷ | −0.164 | −790 | −711 | −708 | −747 | −684 | 2.78×10¹⁵ |
| 300 | 10¹⁸ | −0.133 | −687 | −607 | −604 | −643 | −580 | 9.26×10¹⁵ |
| 300 | 3×10¹⁸ | −0.104 | −592 | −512 | −510 | −548 | −486 | 2.77×10¹⁶ |
| 300 | 10¹⁹ | −0.073 | −489 | −409 | −406 | −445 | −383 | 9.22×10¹⁶ |
| 300 | 3×10¹⁹ | −0.043 | −395 | −315 | −313 | −352 | −291 | 2.74×10¹⁷ |
| 300 | 10²⁰ | −0.009 | −294 | −212 | −212 | −253 | −195 | 8.84×10¹⁷ |
| 300 | 3×10²⁰ | +0.028 | −206 | −122 | −126 | −170 | −120 | 2.46×10¹⁸ |
| 300 | 10²¹ | +0.086 | −113 | −37 | −60 | −94 | −69 | 7.02×10¹⁸ |
| 600 | 10¹⁷ | −0.443 | −943 | −871 | −886 | −920 | −885 | 7.10×10¹⁴ |
| 600 | 3×10¹⁷ | −0.386 | −848 | −776 | −792 | −825 | −790 | 2.13×10¹⁵ |
| 600 | 10¹⁸ | −0.324 | −745 | −672 | −688 | −721 | −686 | 7.10×10¹⁵ |
| 600 | 3×10¹⁸ | −0.267 | −650 | −578 | −593 | −627 | −592 | 2.13×10¹⁶ |
| 600 | 10¹⁹ | −0.205 | −546 | −474 | −490 | −523 | −488 | 7.09×10¹⁶ |
| 600 | 3×10¹⁹ | −0.147 | −451 | −379 | −395 | −428 | −395 | 2.12×10¹⁷ |
| 600 | 10²⁰ | −0.083 | −347 | −276 | −293 | −325 | −294 | 6.97×10¹⁷ |
| 600 | 3×10²⁰ | −0.020 | −252 | −182 | −203 | −233 | −206 | 2.02×10¹⁸ |
| 600 | 10²¹ | +0.065 | −144 | −85 | −113 | −132 | −123 | 6.08×10¹⁸ |
| 900 | 10¹⁷ | −0.710 | −956 | −907 | −932 | −945 | −935 | 5.88×10¹⁴ |
| 900 | 3×10¹⁷ | −0.624 | −861 | −812 | −838 | −851 | −841 | 1.76×10¹⁵ |
| 900 | 10¹⁸ | −0.531 | −758 | −708 | −734 | −747 | −737 | 5.88×10¹⁵ |
| 900 | 3×10¹⁸ | −0.446 | −663 | −614 | −639 | −652 | −642 | 1.76×10¹⁶ |
| 900 | 10¹⁹ | −0.352 | −559 | −510 | −536 | −548 | −539 | 5.87×10¹⁶ |
| 900 | 3×10¹⁹ | −0.266 | −464 | −415 | −441 | −454 | −444 | 1.76×10¹⁷ |
| 900 | 10²⁰ | −0.171 | −360 | −312 | −338 | −350 | −342 | 5.80×10¹⁷ |
| 900 | 3×10²⁰ | −0.080 | −263 | −218 | −246 | −255 | −250 | 1.70×10¹⁸ |
| 900 | 10²¹ | +0.035 | −152 | −116 | −149 | −148 | −155 | 5.15×10¹⁸ |

With four different tenths of the k-points left out of the fit, the mean S at 300 K and 10¹⁹ electrons per cm³ is −443.4, −441.3, −446.0 and −444.3.

#### Limits

The error bar on a Seebeck coefficient from the bands alone is its largest change when a tenth of the k-points is left out of the fit. That covers the sampling alone, and not the functional or the model. Along (−0.34, −0.03, 0.94) and (0.93, −0.20, 0.32) the electrons' mass is over 3, so their motion that way would be by hopping, and band transport's values along it aren't to be believed. Spin–orbit coupling is left out of S21 and S4, though heavy elements make up much of a band edge in the run that relaxed the cell, so that side's mass is uncertain. No power factor of S21 is given for holes. The holes' conductivity mass is over 3 electron masses, so they would go only about an atomic spacing between collisions, and band transport doesn't describe them. No power factor of S21 is given for electrons. It would need the static permittivity and the elastic constants of this cell from DFT. The holes are so heavy that they may hop, and the Seebeck coefficient of a band then doesn't apply. The bands are taken as rigid, and as they are at 0 K. Whether the crystal can be doped so far, or survives these temperatures, isn't decided here.
